# Simulated properties of Na15TaVSbO15, polymorph F2

The nominal charges in Na15TaVSbO15 are Na +1, Ta +5, V +5, Sb +5 and O -2. A structure search gave the polymorphs and their orderings their names. “The learned potential” is the interatomic potential of that search. Our DFT code, like VASP, is a plane-wave DFT code. These logs supplement a report on the compound, whose other calculations supply the inputs that aren't derived here.

F2-1, one ordering of polymorph F2, as relaxed in r²SCAN+rVV10 with no U, in fractional coordinates:
P1; a 5.710, b 9.642, c 9.671, α 61.2, β 73.3, γ 74.6
Na 0.141 0.482 0.793
Na 0.414 0.492 0.499
Na 0.150 0.792 0.484
Na 0.886 0.796 0.795
Na 0.975 0.653 0.306
Na 0.976 0.306 0.658
Na 0.490 0.175 0.797
Na 0.175 0.129 0.141
Na 0.685 0.316 0.968
Na 0.675 0.967 0.318
Na 0.489 0.801 0.178
Na 0.336 0.976 0.634
Na 0.788 0.519 0.105
Na 0.860 0.100 0.508
Na 0.316 0.648 0.974
Ta 0.931 0.986 0.985
V 0.439 0.288 0.338
Sb 0.648 0.643 0.644
O 0.936 0.041 0.760
O 0.903 0.759 0.045
O 0.605 0.057 0.057
O 0.569 0.715 0.424
O 0.564 0.422 0.724
O 0.089 0.898 0.171
O 0.360 0.493 0.244
O 0.246 0.175 0.343
O 0.451 0.234 0.533
O 0.736 0.864 0.571
O 0.722 0.574 0.867
O 0.000 0.565 0.566
O 0.294 0.718 0.720
O 0.731 0.242 0.243
O 0.077 0.181 0.906
Na has 4 or 5 O at 2.22–2.69 Å (uncounted ones from 2.76); Ta has 5 O at 1.86–2.01 Å; V has 4 O at 1.71–1.73 Å; Sb has 6 O at 2.01–2.07 Å.
By those neighbours, the Na polyhedra share corners and edges with one another and form a three-dimensional network; no two Ta share an anion; no two V share an anion; no two Sb share an anion. All the bonds between cations and anions together form a three-dimensional network.

A calculation below may use another cell or other axes, or relax the structure again.

## Charges and bonding of Na15TaVSbO15 in polymorph F2

Values are for ordering F2-1 (P1) alone. It stands for 100% of this polymorph's weight at 300 K, which includes any orderings that have no DFT of their own.

Bader's analysis divides space at the surfaces across which the electron density has no gradient, so that each nucleus has a basin. The basins were found in the density of all electrons, rebuilt from the projector-augmented waves, with the weights of Yu and Trinkle in critic2. The smooth valence density was then added up in them, since a grid can't resolve the cusps at the nuclei.

The cell has 33 atoms, and these vectors in Å, which fix the axes x, y and z and all fractional coordinates: a₁ = (5.7102, 0.0093, -0.0006); a₂ = (2.5512, 9.2986, -0.0059); a₃ = (2.7768, 4.0815, 8.3165). The density is that of r²SCAN+rVV10 in VASP at 600 eV, on a 4×3×3 mesh of k-points, and is tabulated on a grid of 96×162×162 points.

```
       N       E                     dE             d eps       ncg     rms          rms(c)
DAV:   1    -0.295024003174E+03   -0.29502E+03   -0.57499E+00  9448   0.238E+01    0.411E+01
DAV:   2    -0.294941475045E+03    0.82528E-01   -0.13899E+00  9424   0.113E+01    0.264E+01
DAV:   3    -0.294916827452E+03    0.24648E-01   -0.44547E-01 10128   0.833E+00    0.117E+00
DAV:   4    -0.294904250788E+03    0.12577E-01   -0.10162E-01 10132   0.404E+00    0.126E+00
DAV:   5    -0.294897069317E+03    0.71815E-02   -0.16316E-02 10472   0.155E+00    0.842E-01
DAV:   6    -0.294895683099E+03    0.13862E-02   -0.39980E-03  9612   0.582E-01    0.461E-01
DAV:   7    -0.294895750734E+03   -0.67636E-04   -0.14214E-03 10200   0.377E-01    0.564E-02
DAV:   8    -0.294895783111E+03   -0.32377E-04   -0.37339E-04  8836   0.136E-01    0.258E-02
DAV:   9    -0.294895765860E+03    0.17251E-04   -0.65644E-05  7672   0.817E-02    0.172E-02
DAV:  10    -0.294895758986E+03    0.68750E-05   -0.26212E-05  5020   0.566E-02
   1 F= -.29489576E+03 E0= -.29489576E+03  d E =-.574864E-43
```

This is critic2's table, with the atoms in order of atomic number. Volumes are in bohr³, each of 0.14818 Å³. The last column has the valence electrons in each basin, and the columns cp, ncp and mult, which label the sites, aren't used. Nor are Pop and Lap, the sums of the whole density and its Laplacian, which the cusps spoil.

```
* Integrated atomic properties
# Integrable properties 1 to 4
# Id   cp   ncp   Name  Z   mult     Volume            Pop             Lap          electrons
  1    1    1      O    8   --   1.25169146E+02  9.42783026E+00  9.45799848E-01  7.41211278E+00
  2    2    2      O    8   --   1.29003071E+02  9.45179687E+00  7.18767628E-01  7.44038323E+00
  3    3    3      O    8   --   1.14246306E+02  9.31870817E+00  6.86117912E-01  7.30533927E+00
  4    4    4      O    8   --   1.20773836E+02  9.44826332E+00  2.02933359E+00  7.45795587E+00
  5    5    5      O    8   --   1.22267400E+02  9.45421879E+00  1.91794720E+00  7.45289697E+00
  6    6    6      O    8   --   1.26067315E+02  9.39241833E+00 -3.13946019E-01  7.40264627E+00
  7    7    7      O    8   --   1.42067869E+02  9.21345824E+00 -7.15223766E-01  7.22958740E+00
  8    8    8      O    8   --   1.50380875E+02  9.18942267E+00  1.65616108E+00  7.20578755E+00
  9    9    9      O    8   --   1.22928547E+02  9.19269850E+00 -5.14333441E-01  7.19792823E+00
  10   10   10     O    8   --   1.19159472E+02  9.44861126E+00  1.59604958E+00  7.45358878E+00
  11   11   11     O    8   --   1.22700951E+02  9.45891362E+00  7.14440482E-01  7.46330796E+00
  12   12   12     O    8   --   1.10619783E+02  9.43889618E+00  5.74811318E-01  7.43172917E+00
  13   13   13     O    8   --   1.15644178E+02  9.43477812E+00 -5.54850890E-01  7.43525779E+00
  14   14   14     O    8   --   1.26142661E+02  9.18220497E+00 -1.05791347E+00  7.18929512E+00
  15   15   15     O    8   --   1.22589382E+02  9.40784329E+00  2.78725938E-01  7.40584082E+00
  16   16   16     Na   11  --   6.22523011E+01  1.01030133E+01 -1.45167238E-01  6.16611443E+00
  17   17   17     Na   11  --   5.79998713E+01  1.01327664E+01 -1.38954525E-01  6.16195296E+00
  18   18   18     Na   11  --   5.90169749E+01  1.00893766E+01 -2.86705939E-01  6.16268546E+00
  19   19   19     Na   11  --   5.57711200E+01  1.02649874E+01  1.05889003E+00  6.16695402E+00
  20   20   20     Na   11  --   5.90669077E+01  1.00861952E+01  3.10340820E-02  6.15660755E+00
  21   21   21     Na   11  --   6.05391663E+01  1.00870132E+01 -1.13978648E-01  6.15509183E+00
  22   22   22     Na   11  --   5.95676840E+01  1.01490695E+01 -1.17522296E+00  6.14556597E+00
  23   23   23     Na   11  --   6.30535300E+01  1.01726041E+01 -1.75246098E+00  6.13845935E+00
  24   24   24     Na   11  --   5.84189403E+01  1.01752062E+01 -2.95895024E-02  6.15791158E+00
  25   25   25     Na   11  --   5.46517740E+01  1.01126534E+01 -7.62900361E-03  6.15372501E+00
  26   26   26     Na   11  --   6.10167824E+01  1.01925740E+01 -5.41165633E-01  6.15437446E+00
  27   27   27     Na   11  --   6.06251524E+01  1.01870145E+01  5.58929295E-05  6.15514119E+00
  28   28   28     Na   11  --   7.07026303E+01  1.01533052E+01 -1.78191249E-02  6.14764326E+00
  29   29   29     Na   11  --   6.00794524E+01  1.00808356E+01 -1.35163472E+00  6.14351793E+00
  30   30   30     Na   11  --   6.78270130E+01  1.01539784E+01  3.47081159E-01  6.15729155E+00
  31   31   31     V    23  --   5.47551688E+01  2.04963197E+01  1.44463624E+00  1.08459539E+01
  32   32   32     Sb   51  --   6.45294010E+01  4.65259888E+01 -4.37456298E+00  1.20841460E+01
  33   33   33     Ta   73  --   7.99341251E+01  6.67504633E+01 -9.08693142E-01  1.02632053E+01
------------------------------------------------------------------------------------------------
  Sum                            2.97956879E+03  4.26373427E+02 -5.28055377E-12  2.35999999E+02
```

critic2 took 7.8 s, reading the grids included, with 16 threads (Intel(R) Xeon(R) Processor).

The basins hold 236.000 of the cell's 236 valence electrons, and fill 441.53 of its 441.53 Å³. An atom's charge is the valence count that the calculation gives it, less the electrons N in its basin. Its radius is that of a sphere of the basin's volume.

| Site | Atoms | Fractional position | Valence | N | Charge (e) | Volume (Å³) | Radius (Å) |
| --- | --- | --- | --- | --- | --- | --- | --- |
| Na1 | 1 | 0.141 0.482 0.793 | 7 | 6.166 | +0.834 | 9.22 | 1.30 |
| Na2 | 1 | 0.414 0.492 0.499 | 7 | 6.162 | +0.838 | 8.59 | 1.27 |
| Na3 | 1 | 0.150 0.792 0.484 | 7 | 6.163 | +0.837 | 8.75 | 1.28 |
| Na4 | 1 | 0.886 0.796 0.795 | 7 | 6.167 | +0.833 | 8.26 | 1.25 |
| Na5 | 1 | 0.975 0.653 0.306 | 7 | 6.157 | +0.843 | 8.75 | 1.28 |
| Na6 | 1 | 0.976 0.306 0.658 | 7 | 6.155 | +0.845 | 8.97 | 1.29 |
| Na7 | 1 | 0.490 0.175 0.797 | 7 | 6.146 | +0.854 | 8.83 | 1.28 |
| Na8 | 1 | 0.175 0.129 0.141 | 7 | 6.138 | +0.862 | 9.34 | 1.31 |
| Na9 | 1 | 0.685 0.316 0.968 | 7 | 6.158 | +0.842 | 8.66 | 1.27 |
| Na10 | 1 | 0.675 0.967 0.318 | 7 | 6.154 | +0.846 | 8.10 | 1.25 |
| Na11 | 1 | 0.489 0.801 0.178 | 7 | 6.154 | +0.846 | 9.04 | 1.29 |
| Na12 | 1 | 0.336 0.976 0.634 | 7 | 6.155 | +0.845 | 8.98 | 1.29 |
| Na13 | 1 | 0.788 0.519 0.105 | 7 | 6.148 | +0.852 | 10.48 | 1.36 |
| Na14 | 1 | 0.860 0.100 0.508 | 7 | 6.144 | +0.856 | 8.90 | 1.29 |
| Na15 | 1 | 0.316 0.648 0.974 | 7 | 6.157 | +0.843 | 10.05 | 1.34 |
| Ta | 1 | 0.931 0.986 0.985 | 13 | 10.263 | +2.737 | 11.84 | 1.41 |
| V | 1 | 0.439 0.288 0.338 | 13 | 10.846 | +2.154 | 8.11 | 1.25 |
| Sb | 1 | 0.648 0.643 0.644 | 15 | 12.084 | +2.916 | 9.56 | 1.32 |
| O1 | 1 | 0.936 0.041 0.760 | 6 | 7.412 | -1.412 | 18.55 | 1.64 |
| O2 | 1 | 0.903 0.759 0.045 | 6 | 7.440 | -1.440 | 19.12 | 1.66 |
| O3 | 1 | 0.605 0.057 0.057 | 6 | 7.305 | -1.305 | 16.93 | 1.59 |
| O4 | 1 | 0.569 0.715 0.424 | 6 | 7.458 | -1.458 | 17.90 | 1.62 |
| O5 | 1 | 0.564 0.422 0.724 | 6 | 7.453 | -1.453 | 18.12 | 1.63 |
| O6 | 1 | 0.089 0.898 0.171 | 6 | 7.403 | -1.403 | 18.68 | 1.65 |
| O7 | 1 | 0.360 0.493 0.244 | 6 | 7.230 | -1.230 | 21.05 | 1.71 |
| O8 | 1 | 0.246 0.175 0.344 | 6 | 7.206 | -1.206 | 22.28 | 1.75 |
| O9 | 1 | 0.451 0.234 0.533 | 6 | 7.198 | -1.198 | 18.22 | 1.63 |
| O10 | 1 | 0.736 0.864 0.571 | 6 | 7.454 | -1.454 | 17.66 | 1.62 |
| O11 | 1 | 0.722 0.574 0.867 | 6 | 7.463 | -1.463 | 18.18 | 1.63 |
| O12 | 1 | 0.000 0.565 0.566 | 6 | 7.432 | -1.432 | 16.39 | 1.58 |
| O13 | 1 | 0.294 0.718 0.720 | 6 | 7.435 | -1.435 | 17.14 | 1.60 |
| O14 | 1 | 0.731 0.242 0.243 | 6 | 7.189 | -1.189 | 18.69 | 1.65 |
| O15 | 1 | 0.077 0.181 0.906 | 6 | 7.406 | -1.406 | 18.17 | 1.63 |

For an error bar the charges were found again in r²SCAN with lighter settings: 500 eV, a 2×2×2 mesh, a grid of 80×144×144 points and no rVV10.

```
* Integrated atomic properties
# Integrable properties 1 to 4
# Id   cp   ncp   Name  Z   mult     Volume            Pop             Lap          electrons
  1    1    1      O    8   --   1.25126727E+02  9.44367773E+00  6.07695770E+00  7.41215057E+00
  2    2    2      O    8   --   1.28965845E+02  9.43354946E+00  7.22588180E+00  7.44121165E+00
  3    3    3      O    8   --   1.13932966E+02  9.28523339E+00  1.48780371E-01  7.30313546E+00
  4    4    4      O    8   --   1.20586599E+02  9.45164040E+00  3.66815705E+00  7.45926223E+00
  5    5    5      O    8   --   1.21891786E+02  9.51634391E+00  3.35781489E+00  7.45346496E+00
  6    6    6      O    8   --   1.25588417E+02  9.42233023E+00 -4.81935601E-01  7.40163255E+00
  7    7    7      O    8   --   1.42077300E+02  9.28163711E+00 -2.69210225E+00  7.22569479E+00
  8    8    8      O    8   --   1.49668851E+02  9.17195365E+00 -9.26497517E-01  7.20062289E+00
  9    9    9      O    8   --   1.23028360E+02  9.19411303E+00  1.12996198E-01  7.19394585E+00
  10   10   10     O    8   --   1.18983281E+02  9.45753925E+00  2.41423168E+00  7.45458119E+00
  11   11   11     O    8   --   1.22475395E+02  9.45402840E+00  1.46722868E+00  7.46441713E+00
  12   12   12     O    8   --   1.10304261E+02  9.43697221E+00  2.58563187E+00  7.43116569E+00
  13   13   13     O    8   --   1.15271558E+02  9.40108161E+00  1.47030444E-01  7.43475493E+00
  14   14   14     O    8   --   1.25988441E+02  9.17376619E+00 -1.39463508E+00  7.18578575E+00
  15   15   15     O    8   --   1.22146875E+02  9.41467656E+00 -5.39012524E-01  7.40518103E+00
  16   16   16     Na   11  --   6.21188356E+01  1.00778154E+01 -5.20174883E-01  6.16466843E+00
  17   17   17     Na   11  --   5.83399363E+01  1.04104098E+01 -1.48909646E+00  6.16224550E+00
  18   18   18     Na   11  --   5.90017460E+01  1.03101816E+01  1.23755576E-01  6.16157479E+00
  19   19   19     Na   11  --   5.60541737E+01  1.01964366E+01 -9.11789033E-01  6.16744464E+00
  20   20   20     Na   11  --   5.92101647E+01  1.07089294E+01 -9.53486062E-01  6.15696356E+00
  21   21   21     Na   11  --   6.07643874E+01  1.02753044E+01 -1.02010416E+00  6.15541724E+00
  22   22   22     Na   11  --   5.96734770E+01  1.02782234E+01 -5.20651248E-01  6.14529922E+00
  23   23   23     Na   11  --   6.32675504E+01  1.01660346E+01 -1.49977344E+00  6.13860224E+00
  24   24   24     Na   11  --   5.89213434E+01  1.00883654E+01 -1.20560121E-01  6.15888533E+00
  25   25   25     Na   11  --   5.49469590E+01  1.03640914E+01  4.11485141E-01  6.15452595E+00
  26   26   26     Na   11  --   6.10791649E+01  1.02146969E+01 -2.54835306E-02  6.15362857E+00
  27   27   27     Na   11  --   6.07043596E+01  1.01444109E+01 -4.82944941E-02  6.15483461E+00
  28   28   28     Na   11  --   7.11351901E+01  1.04401917E+01 -2.17529051E-01  6.14729399E+00
  29   29   29     Na   11  --   6.01046405E+01  1.00982025E+01 -1.28951672E+00  6.14312940E+00
  30   30   30     Na   11  --   6.79147724E+01  1.00551507E+01  3.09170928E-01  6.15655845E+00
  31   31   31     V    23  --   5.52130940E+01  2.09396217E+01  2.17127956E+00  1.08614240E+01
  32   32   32     Sb   51  --   6.46333106E+01  4.65786815E+01 -6.97403136E+00  1.20844466E+01
  33   33   33     Ta   73  --   8.04490204E+01  6.70764008E+01 -8.59572835E+00  1.02660456E+01
------------------------------------------------------------------------------------------------
  Sum                            2.97956879E+03  4.28961692E+02  1.66799907E-12  2.35999995E+02
```

critic2 took 3.9 s, reading the grids included, with 16 threads (Intel(R) Xeon(R) Processor).

Then they were found with those settings in the hybrid HSE06.

```
       N       E                     dE             d eps       ncg     rms          rms(c)
DAV:   1    -0.221361106329E+03   -0.22136E+03   -0.31132E+00  3015   0.135E+01    0.106E+02
DAV:   2    -0.221338124469E+03    0.22982E-01   -0.37876E-01  3915   0.463E+00    0.108E+02
DAV:   3    -0.221345691831E+03   -0.75674E-02   -0.49142E-02  3645   0.157E+00    0.993E+01
DAV:   4    -0.221341843231E+03    0.38486E-02   -0.10000E-02  3330   0.732E-01    0.808E+01
DAV:   5    -0.221342378908E+03   -0.53568E-03   -0.59538E-03  3435   0.514E-01    0.663E+01
DAV:   6    -0.221342672269E+03   -0.29336E-03   -0.10492E-03  2010   0.302E-01    0.522E+01
DAV:   7    -0.221342944703E+03   -0.27243E-03   -0.85835E-04  1875   0.276E-01    0.420E+01
DAV:   8    -0.221343185283E+03   -0.24058E-03   -0.51354E-04  1710   0.231E-01    0.333E+01
DAV:   9    -0.221343349680E+03   -0.16440E-03   -0.40463E-04  1635   0.211E-01    0.265E+01
DAV:  10    -0.221343473806E+03   -0.12413E-03   -0.28280E-04  1620   0.199E-01    0.209E+01
DAV:  11    -0.221343567167E+03   -0.93361E-04   -0.29907E-04  1650   0.193E-01    0.168E+01
DAV:  12    -0.221343634410E+03   -0.67243E-04   -0.18985E-04  1425   0.181E-01    0.132E+01
DAV:  13    -0.221343682462E+03   -0.48053E-04   -0.16314E-04  1365   0.182E-01    0.103E+01
DAV:  14    -0.221343718960E+03   -0.36498E-04   -0.15097E-04  1320   0.170E-01
   1 F= -.22134372E+03 E0= -.22134372E+03  d E =-.161594E-22
```

```
* Integrated atomic properties
# Integrable properties 1 to 4
# Id   cp   ncp   Name  Z   mult     Volume            Pop             Lap          electrons
  1    1    1      O    8   --   1.24991296E+02  9.45278786E+00  5.85287166E+00  7.42118069E+00
  2    2    2      O    8   --   1.28589552E+02  9.44169761E+00  7.26745867E+00  7.44942467E+00
  3    3    3      O    8   --   1.13836895E+02  9.29487062E+00  1.93097387E-01  7.31270455E+00
  4    4    4      O    8   --   1.20160430E+02  9.45514394E+00  3.69481163E+00  7.46208263E+00
  5    5    5      O    8   --   1.21453279E+02  9.52020767E+00  3.31860656E+00  7.45669095E+00
  6    6    6      O    8   --   1.25531618E+02  9.43152062E+00 -5.74961873E-01  7.41069275E+00
  7    7    7      O    8   --   1.42055611E+02  9.29464907E+00 -2.62236330E+00  7.23931366E+00
  8    8    8      O    8   --   1.50012151E+02  9.18542242E+00 -9.67524104E-01  7.21480134E+00
  9    9    9      O    8   --   1.22968545E+02  9.20702871E+00 -1.42731505E-01  7.20715853E+00
  10   10   10     O    8   --   1.18638225E+02  9.46158799E+00  2.48411211E+00  7.45800684E+00
  11   11   11     O    8   --   1.21944711E+02  9.45795348E+00  1.57806998E+00  7.46786981E+00
  12   12   12     O    8   --   1.09965762E+02  9.43964452E+00  2.50336045E+00  7.43308880E+00
  13   13   13     O    8   --   1.14850906E+02  9.40471835E+00  9.98181685E-02  7.43757743E+00
  14   14   14     O    8   --   1.25875813E+02  9.18696676E+00 -1.38123212E+00  7.19936584E+00
  15   15   15     O    8   --   1.21990579E+02  9.42410206E+00 -5.65469915E-01  7.41444200E+00
  16   16   16     Na   11  --   6.24234765E+01  1.00773241E+01 -5.03843415E-01  6.16397844E+00
  17   17   17     Na   11  --   5.85280730E+01  1.04108429E+01 -1.40954452E+00  6.16253490E+00
  18   18   18     Na   11  --   5.92822757E+01  1.03101952E+01  2.93081663E-01  6.16130875E+00
  19   19   19     Na   11  --   5.62738365E+01  1.01971805E+01 -8.42734904E-01  6.16795515E+00
  20   20   20     Na   11  --   5.94980154E+01  1.07093798E+01 -9.24990454E-01  6.15738451E+00
  21   21   21     Na   11  --   6.10749590E+01  1.02755345E+01 -9.49866338E-01  6.15563207E+00
  22   22   22     Na   11  --   5.99979747E+01  1.02789818E+01 -4.88056344E-01  6.14609504E+00
  23   23   23     Na   11  --   6.36523662E+01  1.01660576E+01 -1.50207385E+00  6.13902569E+00
  24   24   24     Na   11  --   5.91403476E+01  1.00888503E+01 -8.64476469E-02  6.15936118E+00
  25   25   25     Na   11  --   5.51023110E+01  1.03650362E+01  4.26512420E-01  6.15537933E+00
  26   26   26     Na   11  --   6.14113631E+01  1.02154432E+01 -1.27194900E-01  6.15441920E+00
  27   27   27     Na   11  --   6.10479055E+01  1.01447067E+01 -4.53100039E-02  6.15513770E+00
  28   28   28     Na   11  --   7.16540413E+01  1.04398404E+01 -1.61959173E-01  6.14744738E+00
  29   29   29     Na   11  --   6.03192309E+01  1.00985080E+01 -1.26622428E+00  6.14369104E+00
  30   30   30     Na   11  --   6.83982282E+01  1.00546977E+01  3.14791475E-01  6.15625360E+00
  31   31   31     V    23  --   5.48685870E+01  2.08782315E+01  2.38124963E+00  1.08014676E+01
  32   32   32     Sb   51  --   6.43830161E+01  4.65646733E+01 -7.34398837E+00  1.20703361E+01
  33   33   33     Ta   73  --   7.96474057E+01  6.70283116E+01 -8.50132479E+00  1.02181867E+01
------------------------------------------------------------------------------------------------
  Sum                            2.97956879E+03  4.28962097E+02  3.27382566E-12  2.35999995E+02
```

The error bar is the root of the sum of the squares of the two changes in each element's mean. It covers the settings and the choice between these two functionals, and not the choice of how to divide space.

| Element | First run (e) | Lighter settings (e) | HSE06 (e) | ± |
| --- | --- | --- | --- | --- |
| Na | +0.845 | +0.845 | +0.845 | 0.000 |
| Ta | +2.737 | +2.734 | +2.782 | 0.048 |
| V | +2.154 | +2.139 | +2.198 | 0.062 |
| Sb | +2.916 | +2.916 | +2.930 | 0.014 |
| O | -1.366 | -1.364 | -1.372 | 0.008 |

Hirshfeld's rule divides space otherwise. It shares the density at each point among the atoms in proportion to their free, neutral densities, and usually gives smaller charges. Here it was applied to the smooth valence density of the first run.

```
* Integrated atomic properties
# Integrable properties 1 to 4
# Id   cp   ncp   Name  Z   mult     Volume            Pop             Lap          electrons
  1    1    1      O    8   --   6.35047666E+01  8.43958168E+00 -2.36140658E+00  6.42042107E+00
  2    2    2      O    8   --   6.40700492E+01  8.45684987E+00 -2.35517880E+00  6.44298889E+00
  3    3    3      O    8   --   6.21443291E+01  8.37062761E+00 -2.31151588E+00  6.35047010E+00
  4    4    4      O    8   --   6.22404009E+01  8.43854681E+00 -2.38194746E+00  6.44737623E+00
  5    5    5      O    8   --   6.25502099E+01  8.44573648E+00 -2.38713601E+00  6.44319477E+00
  6    6    6      O    8   --   6.31678129E+01  8.40809208E+00 -2.34148499E+00  6.41462806E+00
  7    7    7      O    8   --   6.73487240E+01  8.32805919E+00 -2.16550489E+00  6.34668171E+00
  8    8    8      O    8   --   6.90674230E+01  8.32246154E+00 -2.13001979E+00  6.34122049E+00
  9    9    9      O    8   --   6.42436519E+01  8.32994704E+00 -2.12966837E+00  6.33788119E+00
  10   10   10     O    8   --   6.24253849E+01  8.44349514E+00 -2.37955853E+00  6.44771129E+00
  11   11   11     O    8   --   6.28618810E+01  8.45465371E+00 -2.35237359E+00  6.45835700E+00
  12   12   12     O    8   --   6.06602139E+01  8.44768040E+00 -2.36429250E+00  6.43930342E+00
  13   13   13     O    8   --   6.16342203E+01  8.43418574E+00 -2.37993494E+00  6.43307270E+00
  14   14   14     O    8   --   6.62067372E+01  8.32775765E+00 -2.13426004E+00  6.33746896E+00
  15   15   15     O    8   --   6.29881431E+01  8.42681775E+00 -2.34545498E+00  6.42146398E+00
  16   16   16     Na   11  --   1.01975178E+02  1.06711911E+01  1.41352013E+00  6.73064817E+00
  17   17   17     Na   11  --   1.01496053E+02  1.06998221E+01  1.36555570E+00  6.72675180E+00
  18   18   18     Na   11  --   9.77128867E+01  1.06658756E+01  1.44834046E+00  6.73548591E+00
  19   19   19     Na   11  --   1.00708415E+02  1.08598656E+01  1.43287803E+00  6.75725638E+00
  20   20   20     Na   11  --   1.05949294E+02  1.06676066E+01  1.41042620E+00  6.73422887E+00
  21   21   21     Na   11  --   1.03400166E+02  1.06595035E+01  1.39266017E+00  6.72382956E+00
  22   22   22     Na   11  --   1.06808350E+02  1.07149076E+01  1.39423042E+00  6.70773239E+00
  23   23   23     Na   11  --   1.12404403E+02  1.07269950E+01  1.40286016E+00  6.69034020E+00
  24   24   24     Na   11  --   1.01392610E+02  1.07515705E+01  1.37688262E+00  6.73012938E+00
  25   25   25     Na   11  --   9.50315935E+01  1.07020058E+01  1.41840008E+00  6.73923040E+00
  26   26   26     Na   11  --   1.07450372E+02  1.07465570E+01  1.33704177E+00  6.70422446E+00
  27   27   27     Na   11  --   1.04226463E+02  1.07497863E+01  1.33961690E+00  6.71536520E+00
  28   28   28     Na   11  --   1.21103332E+02  1.06648951E+01  1.21690998E+00  6.65854158E+00
  29   29   29     Na   11  --   1.09312426E+02  1.06332549E+01  1.36675455E+00  6.69539976E+00
  30   30   30     Na   11  --   1.15113484E+02  1.06907997E+01  1.27516329E+00  6.69121098E+00
  31   31   31     V    23  --   1.43536940E+02  2.21129857E+01  3.81607288E+00  1.24493745E+01
  32   32   32     Sb   51  --   1.36347444E+02  4.87625414E+01  5.18512728E+00  1.43508810E+01
  33   33   33     Ta   73  --   1.60485432E+02  6.88187711E+01  4.92729670E+00  1.23771286E+01
------------------------------------------------------------------------------------------------
  Sum                            2.97956879E+03  4.26373427E+02 -7.79625253E-11  2.35999999E+02
```

critic2 took 31.8 s, reading the grids included, with 16 threads (Intel(R) Xeon(R) Processor).

| Element | Valence | Mean N | Hirshfeld charge (e) | Bader charge (e) |
| --- | --- | --- | --- | --- |
| Na | 7 | 6.716 | +0.284 | +0.845 |
| Ta | 13 | 12.377 | +0.623 | +2.737 |
| V | 13 | 12.449 | +0.551 | +2.154 |
| Sb | 15 | 14.351 | +0.649 | +2.916 |
| O | 6 | 6.405 | -0.405 | -1.366 |

The nominal charges are oxidation states that were assumed with the composition, and not calculated, so they need not be this structure's. Against them the mean Bader charges are Na +0.85 for +1 (85%), Ta +2.74 for +5 (55%), V +2.15 for +5 (43%), Sb +2.92 for +5 (58%) and O -1.37 for -2 (68%).

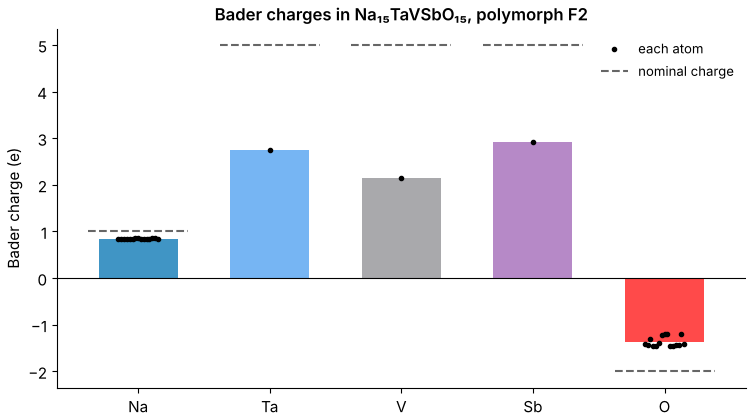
The Bader charge of each atom (dots) and each element's mean (bars), with the assumed nominal charges (dashed).

Neighbours are pairs with no third atom in the sphere that they span, and within 1.2 times either atom's nearest distance, with each distance scaled by the two covalent radii. A contact with under a fifth of the density of the densest one between the same elements is left out, as is one whose line dips twice. Along each pair's straight line the density of all electrons was interpolated, and its least value found. That lies close to the bond critical point of an unbent bond. It is low where closed shells touch, and higher where electrons are shared. Its place divides the distance into two radii.

| Pair | Distance (Å) | In the cell | Least density (e/Å³) | First radius (Å) | Second radius (Å) |
| --- | --- | --- | --- | --- | --- |
| V–O14 | 1.714 | 1 | 1.353 | 0.87 | 0.84 |
| V–O9 | 1.716 | 1 | 1.347 | 0.88 | 0.84 |
| V–O8 | 1.717 | 1 | 1.343 | 0.88 | 0.84 |
| V–O7 | 1.727 | 1 | 1.306 | 0.88 | 0.85 |
| Ta–O3 | 1.862 | 1 | 1.225 | 0.99 | 0.88 |
| Ta–O6 | 1.958 | 1 | 0.970 | 1.04 | 0.92 |
| Ta–O15 | 1.968 | 1 | 0.943 | 1.04 | 0.92 |
| Ta–O1 | 1.970 | 1 | 0.940 | 1.04 | 0.93 |
| Ta–O2 | 2.011 | 1 | 0.848 | 1.07 | 0.95 |
| Sb–O13 | 2.005 | 1 | 0.814 | 1.02 | 0.98 |
| Sb–O12 | 2.013 | 1 | 0.797 | 1.03 | 0.99 |
| Sb–O5 | 2.029 | 1 | 0.774 | 1.03 | 0.99 |
| Sb–O4 | 2.046 | 1 | 0.740 | 1.04 | 1.00 |
| Sb–O10 | 2.056 | 1 | 0.726 | 1.05 | 1.01 |
| Sb–O11 | 2.065 | 1 | 0.711 | 1.05 | 1.01 |
| Na13–O11 | 2.224 | 1 | 0.189 | 1.00 | 1.22 |
| Na11–O6 | 2.234 | 1 | 0.188 | 1.01 | 1.23 |
| Na6–O12 | 2.241 | 1 | 0.193 | 1.01 | 1.23 |
| Na9–O11 | 2.242 | 1 | 0.193 | 1.01 | 1.23 |
| Na15–O13 | 2.247 | 1 | 0.191 | 1.01 | 1.24 |
| Na2–O4 | 2.249 | 1 | 0.192 | 1.01 | 1.24 |
| Na10–O10 | 2.249 | 1 | 0.190 | 1.01 | 1.24 |
| Na11–O4 | 2.249 | 1 | 0.176 | 1.01 | 1.24 |
| Na5–O6 | 2.254 | 1 | 0.179 | 1.01 | 1.24 |
| Na7–O5 | 2.254 | 1 | 0.172 | 1.01 | 1.24 |
| Na1–O12 | 2.257 | 1 | 0.187 | 1.02 | 1.24 |
| Na3–O12 | 2.257 | 1 | 0.186 | 1.02 | 1.24 |
| Na5–O12 | 2.263 | 1 | 0.182 | 1.02 | 1.24 |
| Na4–O13 | 2.267 | 1 | 0.164 | 1.02 | 1.25 |
| Na12–O13 | 2.267 | 1 | 0.182 | 1.02 | 1.25 |
| Na8–O6 | 2.270 | 1 | 0.175 | 1.02 | 1.25 |
| Na2–O12 | 2.276 | 1 | 0.165 | 1.02 | 1.25 |
| Na6–O15 | 2.276 | 1 | 0.172 | 1.02 | 1.25 |
| Na4–O11 | 2.283 | 1 | 0.174 | 1.03 | 1.26 |
| Na8–O15 | 2.288 | 1 | 0.167 | 1.03 | 1.26 |
| Na2–O5 | 2.289 | 1 | 0.174 | 1.03 | 1.26 |
| Na7–O15 | 2.290 | 1 | 0.164 | 1.03 | 1.26 |
| Na4–O10 | 2.293 | 1 | 0.171 | 1.03 | 1.26 |
| Na12–O10 | 2.297 | 1 | 0.170 | 1.03 | 1.26 |
| Na3–O4 | 2.299 | 1 | 0.171 | 1.03 | 1.26 |
| Na4–O1 | 2.299 | 1 | 0.162 | 1.03 | 1.26 |
| Na6–O1 | 2.299 | 1 | 0.164 | 1.03 | 1.26 |
| Na4–O2 | 2.301 | 1 | 0.162 | 1.04 | 1.27 |
| Na1–O5 | 2.302 | 1 | 0.169 | 1.04 | 1.27 |
| Na3–O10 | 2.307 | 1 | 0.167 | 1.04 | 1.27 |
| Na10–O4 | 2.307 | 1 | 0.165 | 1.04 | 1.27 |
| Na14–O10 | 2.307 | 1 | 0.154 | 1.04 | 1.27 |
| Na9–O5 | 2.308 | 1 | 0.164 | 1.04 | 1.27 |
| Na2–O9 | 2.313 | 1 | 0.151 | 1.04 | 1.27 |
| Na15–O11 | 2.321 | 1 | 0.161 | 1.04 | 1.28 |
| Na13–O2 | 2.328 | 1 | 0.154 | 1.05 | 1.28 |
| Na5–O4 | 2.333 | 1 | 0.155 | 1.05 | 1.28 |
| Na12–O1 | 2.337 | 1 | 0.149 | 1.05 | 1.29 |
| Na5–O2 | 2.338 | 1 | 0.149 | 1.05 | 1.29 |
| Na9–O3 | 2.341 | 1 | 0.145 | 1.05 | 1.29 |
| Na9–O15 | 2.341 | 1 | 0.149 | 1.05 | 1.29 |
| Na11–O3 | 2.352 | 1 | 0.141 | 1.06 | 1.29 |
| Na1–O11 | 2.353 | 1 | 0.151 | 1.06 | 1.29 |
| Na14–O9 | 2.353 | 1 | 0.137 | 1.06 | 1.29 |
| Na15–O7 | 2.353 | 1 | 0.134 | 1.06 | 1.29 |
| Na10–O3 | 2.355 | 1 | 0.141 | 1.06 | 1.30 |
| Na8–O8 | 2.361 | 1 | 0.129 | 1.06 | 1.30 |
| Na3–O13 | 2.362 | 1 | 0.145 | 1.04 | 1.32 |
| Na1–O13 | 2.365 | 1 | 0.144 | 1.04 | 1.32 |
| Na14–O1 | 2.365 | 1 | 0.138 | 1.06 | 1.30 |
| Na14–O8 | 2.370 | 1 | 0.127 | 1.07 | 1.30 |
| Na6–O5 | 2.372 | 1 | 0.142 | 1.04 | 1.33 |
| Na15–O2 | 2.372 | 1 | 0.140 | 1.07 | 1.30 |
| Na8–O3 | 2.376 | 1 | 0.124 | 1.07 | 1.31 |
| Na11–O2 | 2.377 | 1 | 0.141 | 1.07 | 1.31 |
| Na12–O9 | 2.390 | 1 | 0.126 | 1.08 | 1.31 |
| Na7–O9 | 2.400 | 1 | 0.114 | 1.08 | 1.32 |
| Na13–O14 | 2.407 | 1 | 0.123 | 1.08 | 1.32 |
| Na7–O3 | 2.415 | 1 | 0.121 | 1.09 | 1.33 |
| Na5–O7 | 2.423 | 1 | 0.110 | 1.09 | 1.33 |
| Na13–O7 | 2.440 | 1 | 0.115 | 1.07 | 1.37 |
| Na9–O14 | 2.478 | 1 | 0.100 | 1.12 | 1.36 |
| Na10–O14 | 2.480 | 1 | 0.101 | 1.12 | 1.36 |
| Na10–O6 | 2.489 | 1 | 0.108 | 1.10 | 1.39 |
| Na7–O1 | 2.539 | 1 | 0.098 | 1.12 | 1.42 |
| Na8–O14 | 2.594 | 1 | 0.071 | 1.14 | 1.45 |
| Na1–Na2 | 2.787 | 1 | 0.044 | 1.39 | 1.39 |
| Na2–Na3 | 2.835 | 1 | 0.046 | 1.42 | 1.42 |
| Na14–Na4 | 2.910 | 1 | 0.040 | 1.46 | 1.46 |
| Na13–Na4 | 2.928 | 1 | 0.046 | 1.46 | 1.46 |
| Na3–Na4 | 2.963 | 1 | 0.043 | 1.48 | 1.48 |
| Na1–Na4 | 2.999 | 1 | 0.043 | 1.50 | 1.50 |
| Na11–Na3 | 3.007 | 1 | 0.038 | 1.50 | 1.50 |
| Na13–Na15 | 3.012 | 1 | 0.041 | 1.51 | 1.51 |
| Na12–Na14 | 3.013 | 1 | 0.030 | 1.51 | 1.51 |
| Na6–Na9 | 3.015 | 1 | 0.043 | 1.51 | 1.51 |
| Na6–Na7 | 3.028 | 1 | 0.038 | 1.54 | 1.48 |
| Na1–Na6 | 3.035 | 1 | 0.044 | 1.49 | 1.55 |
| Na1–Na3 | 3.035 | 1 | 0.047 | 1.52 | 1.52 |
| Na15–Na4 | 3.045 | 1 | 0.046 | 1.58 | 1.46 |
| Na1–Na9 | 3.050 | 1 | 0.038 | 1.49 | 1.56 |
| Na10–Na11 | 3.050 | 1 | 0.044 | 1.52 | 1.52 |
| Na2–Na7 | 3.064 | 1 | 0.042 | 1.56 | 1.50 |
| Na2–Na6 | 3.065 | 1 | 0.039 | 1.50 | 1.56 |
| Na11–Na5 | 3.072 | 1 | 0.045 | 1.54 | 1.54 |
| Na11–Na13 | 3.075 | 1 | 0.029 | 1.51 | 1.57 |
| Na14–Na3 | 3.076 | 1 | 0.034 | 1.51 | 1.57 |
| Na12–Na4 | 3.078 | 1 | 0.048 | 1.60 | 1.48 |
| Na1–Na7 | 3.090 | 1 | 0.040 | 1.54 | 1.54 |
| Na13–Na9 | 3.095 | 1 | 0.047 | 1.52 | 1.58 |
| Na10–Na5 | 3.097 | 1 | 0.042 | 1.52 | 1.58 |
| Na11–Na8 | 3.099 | 1 | 0.044 | 1.58 | 1.52 |
| Na11–Na2 | 3.107 | 1 | 0.041 | 1.49 | 1.62 |
| Na3–Na5 | 3.111 | 1 | 0.043 | 1.52 | 1.59 |
| Na7–Na9 | 3.134 | 1 | 0.045 | 1.50 | 1.63 |
| Na10–Na12 | 3.141 | 1 | 0.042 | 1.60 | 1.54 |
| Na2–Na5 | 3.160 | 1 | 0.041 | 1.49 | 1.67 |
| Na7–Na8 | 3.170 | 1 | 0.041 | 1.58 | 1.58 |
| Na10–Na3 | 3.203 | 1 | 0.043 | 1.70 | 1.51 |
| Na10–Na14 | 3.205 | 1 | 0.044 | 1.76 | 1.44 |
| Na12–Na14 | 3.206 | 1 | 0.046 | 1.76 | 1.44 |
| Na14–Na6 | 3.236 | 1 | 0.031 | 1.55 | 1.68 |
| Na10–Na8 | 3.244 | 1 | 0.032 | 1.52 | 1.72 |
| Na13–Na15 | 3.245 | 1 | 0.032 | 1.65 | 1.59 |
| Na14–Na7 | 3.246 | 1 | 0.032 | 1.72 | 1.53 |
| Na15–Na5 | 3.257 | 1 | 0.039 | 1.73 | 1.53 |
| Na3–Na8 | 3.341 | 1 | 0.018 | 1.57 | 1.77 |
| Na11–Na15 | 3.430 | 1 | 0.013 | 1.68 | 1.75 |
| Na1–Na8 | 3.457 | 1 | 0.023 | 1.52 | 1.94 |

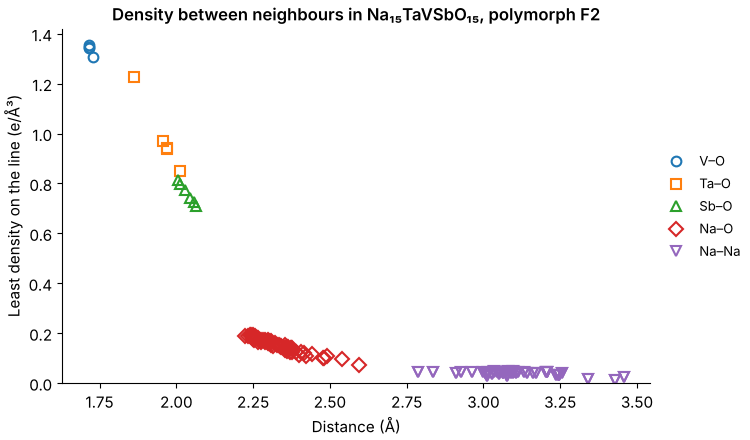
The least electron density on the straight line between each pair of neighbours, against their distance.

This is the density in e/Å³ along the densest contact of each pair of elements, against the share of the way from the first atom to the second.

| Share | V–O, 1.71 Å | Ta–O, 1.86 Å | Sb–O, 2.01 Å | Na–O, 2.24 Å | Na–Na, 3.08 Å |
| --- | --- | --- | --- | --- | --- |
| 0.15 | 20.8 | 121 | 36.4 | 12.4 | 4.75 |
| 0.20 | 12.5 | 36.5 | 23.8 | 5.28 | 1.41 |
| 0.25 | 9.16 | 14.4 | 12.5 | 2.18 | 0.439 |
| 0.30 | 5.9 | 7.45 | 5.75 | 0.917 | 0.155 |
| 0.35 | 3.58 | 4.21 | 2.67 | 0.418 | 0.0735 |
| 0.40 | 2.24 | 2.5 | 1.41 | 0.235 | 0.0523 |
| 0.45 | 1.58 | 1.63 | 0.944 | 0.193 | 0.048 |
| 0.50 | 1.36 | 1.28 | 0.818 | 0.23 | 0.0476 |
| 0.55 | 1.43 | 1.24 | 0.869 | 0.332 | 0.0489 |
| 0.60 | 1.74 | 1.46 | 1.07 | 0.515 | 0.0538 |
| 0.65 | 2.28 | 1.9 | 1.44 | 0.839 | 0.0748 |
| 0.70 | 3.1 | 2.62 | 2.05 | 1.4 | 0.155 |
| 0.75 | 4.24 | 3.69 | 2.99 | 2.34 | 0.436 |
| 0.80 | 5.64 | 5.1 | 4.32 | 3.84 | 1.41 |
| 0.85 | 7.66 | 6.92 | 6 | 5.91 | 4.75 |

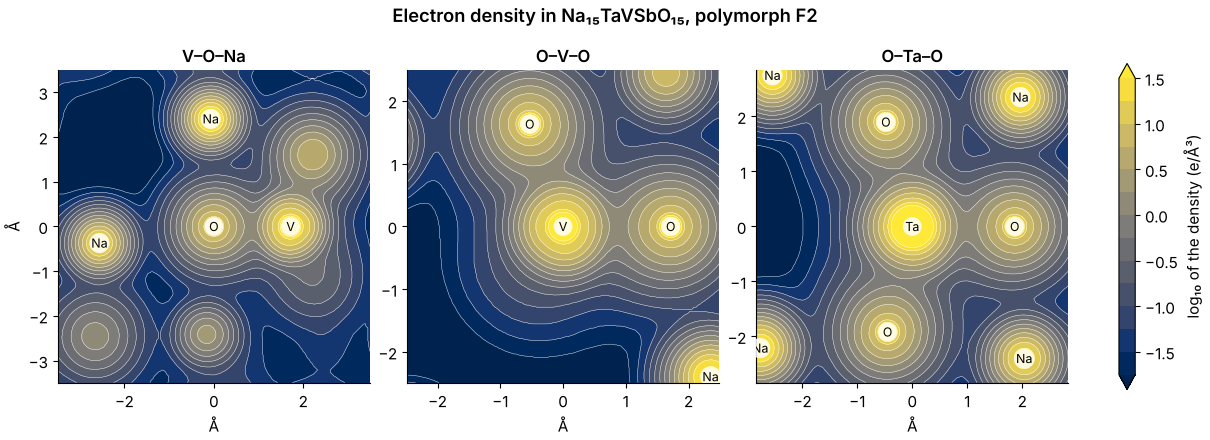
The density of all electrons in planes through V–O–Na, O–V–O and O–Ta–O, with contours a quarter of a decade apart. Atoms within 0.35 Å of a plane are labelled.

The electron localisation function, ELF, is near 1 where electrons pair, 0.5 in a uniform gas, and near 0 between closed shells. It was found from the smooth valence orbitals on a grid of 36×60×60 points, so it is only qualitative near a nucleus, and means nothing inside the cores. These are its values along the same lines.

| Share | V–O | Ta–O | Sb–O | Na–O | Na–Na |
| --- | --- | --- | --- | --- | --- |
| 0.25 | 0.73 | 0.83 | 0.06 | 0.30 | 0.26 |
| 0.30 | 0.71 | 0.80 | 0.14 | 0.28 | 0.06 |
| 0.35 | 0.59 | 0.70 | 0.23 | 0.15 | 0.01 |
| 0.40 | 0.42 | 0.52 | 0.29 | 0.03 | 0.01 |
| 0.45 | 0.29 | 0.34 | 0.32 | 0.04 | 0.02 |
| 0.50 | 0.30 | 0.29 | 0.38 | 0.19 | 0.02 |
| 0.55 | 0.46 | 0.40 | 0.51 | 0.48 | 0.02 |
| 0.60 | 0.66 | 0.60 | 0.67 | 0.73 | 0.02 |
| 0.65 | 0.77 | 0.76 | 0.77 | 0.82 | 0.01 |
| 0.70 | 0.79 | 0.80 | 0.80 | 0.85 | 0.06 |
| 0.75 | 0.76 | 0.78 | 0.78 | 0.86 | 0.25 |

| Pair | Mean ELF where the density is least |
| --- | --- |
| V–O | 0.32 |
| Ta–O | 0.30 |
| Sb–O | 0.39 |
| Na–O | 0.03 |
| Na–Na | 0.03 |

Its maxima above 0.6 that lie over 0.45 Å from every nucleus mark bonding pairs, lone pairs, or the closed outer shell of an anion or a cation. One this close to a heavy atom can lie inside its core. In a void with almost no density the function is unreliable. Those over 0.5 Å beyond the nearest atom's covalent radius aren't listed. This is the highest beside each site.

| Nearest site | ELF | Fractional position | Distance (Å) | Next nearest | Its distance (Å) |
| --- | --- | --- | --- | --- | --- |
| Ta | 0.87 | 0.028 0.967 0.967 | 0.54 | O6 | 1.87 |
| O4 | 0.86 | 0.667 0.733 0.383 | 0.60 | Na5 | 1.83 |
| O5 | 0.86 | 0.472 0.433 0.700 | 0.59 | Na2 | 1.85 |
| O12 | 0.86 | 0.028 0.617 0.500 | 0.60 | Na5 | 1.83 |
| O13 | 0.86 | 0.222 0.717 0.683 | 0.62 | Na3 | 1.83 |
| O10 | 0.86 | 0.806 0.850 0.617 | 0.62 | Na4 | 1.71 |
| O11 | 0.86 | 0.667 0.517 0.917 | 0.62 | Na9 | 1.74 |
| O8 | 0.86 | 0.194 0.150 0.317 | 0.59 | Na8 | 1.84 |
| O6 | 0.86 | 0.139 0.833 0.217 | 0.61 | Na11 | 1.89 |
| O7 | 0.86 | 0.278 0.550 0.233 | 0.60 | Na5 | 1.88 |
| O1 | 0.86 | 0.917 0.000 0.733 | 0.61 | Na4 | 1.80 |
| O15 | 0.86 | 0.083 0.233 0.833 | 0.63 | Na6 | 1.73 |
| O14 | 0.86 | 0.806 0.183 0.250 | 0.60 | Na8 | 2.12 |
| O3 | 0.86 | 0.528 0.117 0.050 | 0.61 | Na8 | 1.95 |
| O9 | 0.86 | 0.472 0.183 0.600 | 0.62 | Na7 | 1.90 |
| O2 | 0.86 | 0.889 0.733 0.000 | 0.63 | Na4 | 1.78 |
| V | 0.83 | 0.361 0.300 0.367 | 0.47 | O9 | 1.60 |

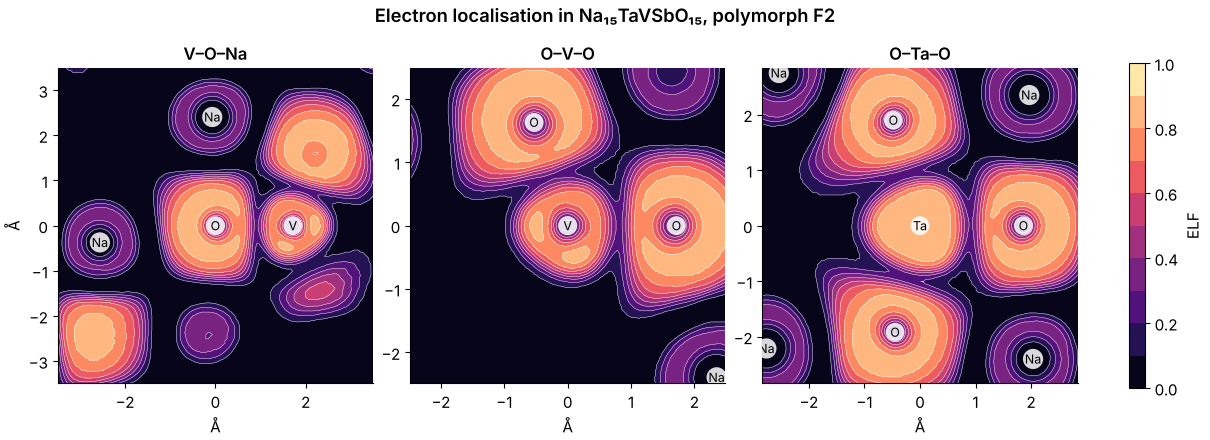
The electron localisation function of the valence electrons in planes through V–O–Na, O–V–O and O–Ta–O. Atoms within 0.35 Å of a plane are labelled, and values inside their cores mean nothing. Any specks or ragged edges where the density is low are numerical noise.

VASP averages an electron's electrostatic energy in the smooth density over a small sphere round each nucleus. Between atoms of one element, a lower energy tends to bind the core electrons more tightly. It isn't a core level, which also feels exchange and correlation, and the true shape of the atom's own shells inside its sphere. So calculated core levels can split by more or less. These are VASP's values in eV, with the atoms in order of atomic number.

```
 average (electrostatic) potential at core
       1-120.1525       2-120.0407       3-121.0961       4-119.4299       5-119.4045
       6-120.0259       7-121.7984       8-121.7587       9-121.8044      10-119.4657
      11-119.5312      12-119.4059      13-119.4588      14-121.8070      15-119.9349
      16 -49.8090      17 -50.0383      18 -49.7890      19 -49.2971      20 -49.6089
      21 -49.8723      22 -50.3015      23 -50.4944      24 -49.9668      25 -49.9728
      26 -50.4299      27 -50.2293      28 -51.2350      29 -50.7501      30 -50.5018
      31-105.6256      32 -88.9879      33 -97.6530
```

| Site | Energy at the core (eV) | Below the element's mean (eV) | Madelung potential of the Bader charges (V) | Of the nominal charges (V) |
| --- | --- | --- | --- | --- |
| Na1 | -49.809 | -0.34 | -9.80 | -12.97 |
| Na2 | -50.038 | -0.11 | -9.72 | -12.45 |
| Na3 | -49.789 | -0.36 | -9.98 | -13.31 |
| Na4 | -49.297 | -0.86 | -10.56 | -13.73 |
| Na5 | -49.609 | -0.54 | -10.34 | -13.28 |
| Na6 | -49.872 | -0.28 | -9.90 | -12.50 |
| Na7 | -50.301 | +0.15 | -9.86 | -13.24 |
| Na8 | -50.494 | +0.34 | -10.12 | -14.11 |
| Na9 | -49.967 | -0.19 | -9.70 | -12.33 |
| Na10 | -49.973 | -0.18 | -9.77 | -12.28 |
| Na11 | -50.430 | +0.28 | -9.53 | -12.75 |
| Na12 | -50.229 | +0.08 | -9.30 | -11.50 |
| Na13 | -51.235 | +1.08 | -8.54 | -11.03 |
| Na14 | -50.750 | +0.60 | -9.44 | -12.48 |
| Na15 | -50.502 | +0.35 | -8.97 | -11.33 |
| Ta | -97.653 | 0.00 | -28.84 | -48.64 |
| V | -105.626 | 0.00 | -24.91 | -50.76 |
| Sb | -88.988 | 0.00 | -31.52 | -49.85 |
| O1 | -120.153 | -0.19 | +15.95 | +23.63 |
| O2 | -120.041 | -0.30 | +16.10 | +23.37 |
| O3 | -121.096 | +0.76 | +15.77 | +24.63 |
| O4 | -119.430 | -0.91 | +15.79 | +22.28 |
| O5 | -119.404 | -0.94 | +15.66 | +22.20 |
| O6 | -120.026 | -0.32 | +15.55 | +22.88 |
| O7 | -121.798 | +1.46 | +15.08 | +27.44 |
| O8 | -121.759 | +1.42 | +14.46 | +26.66 |
| O9 | -121.804 | +1.46 | +14.97 | +27.46 |
| O10 | -119.466 | -0.88 | +15.78 | +22.41 |
| O11 | -119.531 | -0.81 | +16.01 | +22.57 |
| O12 | -119.406 | -0.94 | +15.77 | +22.72 |
| O13 | -119.459 | -0.88 | +15.74 | +22.79 |
| O14 | -121.807 | +1.47 | +14.61 | +26.97 |
| O15 | -119.935 | -0.41 | +15.55 | +22.76 |

The Madelung potentials are Ewald sums over point charges at the other nuclei. A higher one binds electrons more tightly, but it leaves out the atom's own charge and the shapes of its neighbours, so it need not follow small shifts. Their energy, E = ½ Σ qV, is -10.09 eV per atom with the Bader charges and -25.11 with the nominal ones.

## Thermal expansion and heat capacity of polymorph F2

The phonons here are calculated in the learned interatomic potential that was used for the structure search.

A harmonic crystal doesn't expand. A real one does because its frequencies change with strain, so that straining it can lower the phonons' free energy at the cost of some elastic energy. Two routes are taken. The first expands to first order about the static structure, which gives every direction. The second finds the least of the free energy over several volumes, which also gives the bulk modulus against temperature, but it keeps the static shape of the cell at each volume. Neither includes the change of frequency that the phonons' own amplitudes bring.

Polymorph F2's values are those of ordering F2-1 (P1, 33 atoms) alone. It stands for 100% of the weight at 300 K, which is its own and that of any other orderings that weren't calculated and are assigned to it. It is periodic, so disorder among the sites isn't included.

### Polymorph F2

The ordering (P1, 33 atoms) was taken from DFT and relaxed again in the learned potential, since phonons need a structure at rest in the forces that are used. Its volume went from 13.380 to 13.576 Å³ per atom, a change of 1.5%, and the furthest that an atom moved within the cell was 0.044 Å. The conventional cell is then a = 5.731, b = 9.684 and c = 9.724 Å, with α = 61.2°, β = 73.4° and γ = 74.8°.

The force constants come from moving each of the 33 atoms of the primitive cell by ±0.02 Å along three axes, in a supercell of 396 atoms whose shortest repeat is 19.4 Å. On a mesh of 10×6×6 wave vectors, which avoids Γ, the frequencies reach 25.88 THz and average 9.28 THz. The lowest is 0.34 THz, so none is imaginary.

The mesh's modes are spread as follows, per atom of the crystal. Each mode is divided among the elements by their shares of its kinetic energy.

| Frequency (THz) | All | O | Na | V | Sb | Ta |
| --- | --- | --- | --- | --- | --- | --- |
| 0.00 to 0.86 | 0.0029 | 0.0007 | 0.0010 | 0.0002 | 0.0004 | 0.0006 |
| 0.86 to 1.73 | 0.0322 | 0.0103 | 0.0102 | 0.0023 | 0.0035 | 0.0057 |
| 1.73 to 2.59 | 0.0949 | 0.0327 | 0.0255 | 0.0081 | 0.0064 | 0.0222 |
| 2.59 to 3.45 | 0.1049 | 0.0268 | 0.0396 | 0.0075 | 0.0115 | 0.0195 |
| 3.45 to 4.31 | 0.2104 | 0.0457 | 0.1344 | 0.0107 | 0.0087 | 0.0110 |
| 4.31 to 5.18 | 0.2382 | 0.0473 | 0.1685 | 0.0058 | 0.0120 | 0.0045 |
| 5.18 to 6.04 | 0.2843 | 0.0509 | 0.2168 | 0.0036 | 0.0093 | 0.0037 |
| 6.04 to 6.90 | 0.2665 | 0.0455 | 0.2118 | 0.0020 | 0.0047 | 0.0024 |
| 6.90 to 7.77 | 0.2279 | 0.0384 | 0.1834 | 0.0014 | 0.0028 | 0.0019 |
| 7.77 to 8.63 | 0.2347 | 0.0530 | 0.1726 | 0.0011 | 0.0054 | 0.0026 |
| 8.63 to 9.49 | 0.1596 | 0.0508 | 0.1027 | 0.0008 | 0.0039 | 0.0014 |
| 9.49 to 10.35 | 0.1247 | 0.0773 | 0.0419 | 0.0017 | 0.0025 | 0.0013 |
| 10.35 to 11.22 | 0.1187 | 0.0997 | 0.0144 | 0.0022 | 0.0006 | 0.0017 |
| 11.22 to 12.08 | 0.1721 | 0.1425 | 0.0163 | 0.0085 | 0.0023 | 0.0024 |
| 12.08 to 12.94 | 0.0702 | 0.0586 | 0.0045 | 0.0030 | 0.0023 | 0.0017 |
| 12.94 to 13.80 | 0.1205 | 0.1067 | 0.0082 | 0.0004 | 0.0050 | 0.0003 |
| 13.80 to 14.67 | 0.1057 | 0.0968 | 0.0057 | 0.0002 | 0.0025 | 0.0005 |
| 14.67 to 15.53 | 0.0562 | 0.0537 | 0.0014 | 0.0001 | 0.0006 | 0.0005 |
| 15.53 to 16.39 | 0.0614 | 0.0576 | 0.0010 | 0.0001 | 0.0019 | 0.0008 |
| 16.39 to 17.26 | 0.0503 | 0.0466 | 0.0008 | 0.0002 | 0.0015 | 0.0012 |
| 17.26 to 18.12 | 0.0478 | 0.0424 | 0.0009 | 0.0003 | 0.0024 | 0.0018 |
| 18.12 to 18.98 | 0.0337 | 0.0322 | 0.0009 | 0.0000 | 0.0003 | 0.0003 |
| 18.98 to 19.84 | 0.0002 | 0.0002 | 0.0000 | 0.0000 | 0.0000 | 0.0000 |
| 19.84 to 20.71 | 0.0273 | 0.0250 | 0.0003 | 0.0001 | 0.0001 | 0.0018 |
| 20.71 to 21.57 | 0.0030 | 0.0028 | 0.0000 | 0.0000 | 0.0000 | 0.0002 |
| 22.43 to 23.30 | 0.0200 | 0.0192 | 0.0001 | 0.0002 | 0.0000 | 0.0005 |
| 23.30 to 24.16 | 0.0150 | 0.0130 | 0.0001 | 0.0016 | 0.0000 | 0.0003 |
| 24.16 to 25.02 | 0.0742 | 0.0576 | 0.0003 | 0.0163 | 0.0000 | 0.0001 |
| 25.02 to 25.88 | 0.0423 | 0.0295 | 0.0002 | 0.0124 | 0.0000 | 0.0001 |

#### Heat capacity and entropy

With x = hν/kT, a mode adds k·x²eˣ/(eˣ − 1)² to the heat capacity, k[x/(eˣ − 1) − ln(1 − e⁻ˣ)] to the entropy, and hν/2 + kT ln(1 − e⁻ˣ) to the free energy. These are averaged over the mesh, and given per atom. The mean square frequency is 115.86 THz², which corresponds to a Debye temperature of (h/k)·√(5⟨ν²⟩/3) = 667 K.

| T (K) | Free energy (meV) | Energy (meV) | Entropy (k) | Cv (k) | Cv (J/(g K)) |
| --- | --- | --- | --- | --- | --- |
| 0 | 57.59 | 57.59 | 0.0000 | 0.0000 | 0.0000 |
| 30 | 57.56 | 57.66 | 0.0398 | 0.1107 | 0.0324 |
| 40 | 57.51 | 57.80 | 0.0859 | 0.2205 | 0.0645 |
| 50 | 57.41 | 58.05 | 0.1494 | 0.3573 | 0.1045 |
| 75 | 56.86 | 59.23 | 0.3665 | 0.7426 | 0.2171 |
| 100 | 55.80 | 61.23 | 0.6311 | 1.1059 | 0.3233 |
| 125 | 54.13 | 63.96 | 0.9120 | 1.4133 | 0.4132 |
| 150 | 51.87 | 67.28 | 1.1927 | 1.6648 | 0.4867 |
| 200 | 45.56 | 75.31 | 1.7259 | 2.0342 | 0.5947 |
| 250 | 37.07 | 84.64 | 2.2080 | 2.2801 | 0.6666 |
| 300 | 26.61 | 94.84 | 2.6395 | 2.4482 | 0.7158 |
| 350 | 14.39 | 105.66 | 3.0263 | 2.5666 | 0.7504 |
| 400 | 0.58 | 116.91 | 3.3749 | 2.6521 | 0.7754 |
| 450 | −14.65 | 128.49 | 3.6911 | 2.7156 | 0.7939 |
| 500 | −31.18 | 140.29 | 3.9799 | 2.7636 | 0.8080 |
| 600 | −67.74 | 164.42 | 4.4901 | 2.8300 | 0.8274 |
| 700 | −108.37 | 189.00 | 4.9297 | 2.8724 | 0.8398 |
| 800 | −152.54 | 213.88 | 5.3153 | 2.9008 | 0.8481 |
| 900 | −199.85 | 238.97 | 5.6581 | 2.9208 | 0.8539 |
| 1000 | −249.96 | 264.21 | 5.9667 | 2.9354 | 0.8582 |

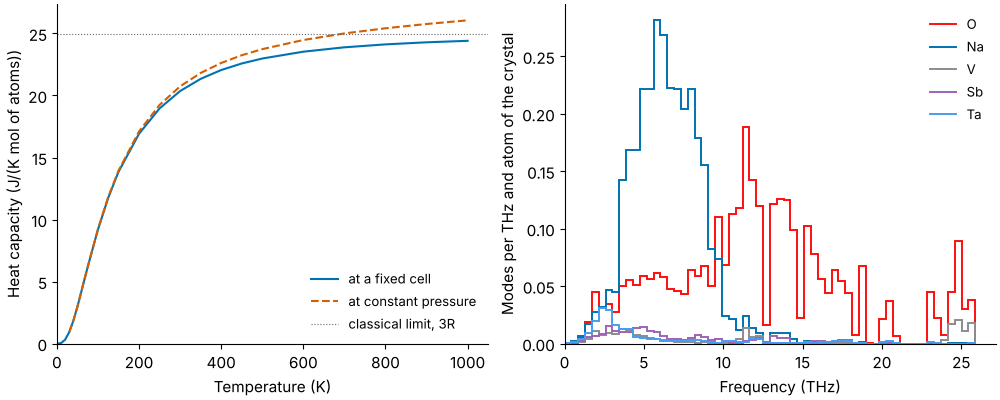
The lattice's heat capacity in F2 (left), and the density of the phonons from which it comes, divided among the elements by their shares of each mode's kinetic energy (right).

#### Stiffness

The cell was strained by ±0.6% in each of the six Voigt directions, with shears as engineering strains, and its atoms were relaxed each time. x, y and z are the Cartesian axes in which the conventional cell's unit vectors are a = (1.000, 0.000, 0.000), b = (0.263, 0.965, 0.000), c = (0.286, 0.422, 0.860). Stresses are in GPa, and positive in tension.

| Strain | xx | yy | zz | yz | xz | xy | Energy (meV/atom) | Largest shift (Å) |
| --- | --- | --- | --- | --- | --- | --- | --- | --- |
| +xx | 0.680 | 0.175 | 0.176 | 0.006 | 0.013 | 0.031 | 0.175 | 0.011 |
| −xx | −0.698 | −0.184 | −0.186 | −0.005 | −0.009 | −0.023 | 0.178 | 0.011 |
| +yy | 0.174 | 0.595 | 0.179 | 0.011 | 0.023 | 0.022 | 0.152 | 0.022 |
| −yy | −0.185 | −0.617 | −0.184 | −0.010 | −0.021 | −0.024 | 0.157 | 0.023 |
| +zz | 0.176 | 0.178 | 0.618 | −0.008 | −0.027 | −0.002 | 0.159 | 0.014 |
| −zz | −0.185 | −0.185 | −0.645 | 0.004 | 0.021 | 0.002 | 0.164 | 0.014 |
| +yz | 0.004 | 0.011 | −0.007 | 0.216 | 0.013 | 0.028 | 0.056 | 0.020 |
| −yz | −0.007 | −0.010 | 0.005 | −0.216 | −0.011 | −0.029 | 0.056 | 0.019 |
| +xz | 0.010 | 0.021 | −0.025 | 0.010 | 0.160 | 0.005 | 0.042 | 0.014 |
| −xz | −0.013 | −0.023 | 0.022 | −0.013 | −0.162 | −0.005 | 0.042 | 0.015 |
| +xy | 0.026 | 0.021 | −0.003 | 0.028 | 0.007 | 0.177 | 0.046 | 0.015 |
| −xy | −0.029 | −0.025 | 0.001 | −0.030 | −0.003 | −0.177 | 0.046 | 0.014 |

Each column of the stiffness is the difference between two such stresses over 0.012. So C₁₁ = (0.680 − (−0.698))/0.012 = 114.8 GPa. Making the matrix symmetric and giving it the relaxed structure's symmetry changes no entry by more than 0.1 GPa.

| C (GPa) | xx | yy | zz | yz | xz | xy |
| --- | --- | --- | --- | --- | --- | --- |
| xx | 114.8 | 29.9 | 30.1 | 0.9 | 1.9 | 4.5 |
| yy | 29.9 | 101.0 | 30.3 | 1.7 | 3.7 | 3.8 |
| zz | 30.1 | 30.3 | 105.3 | −1.0 | −4.0 | −0.4 |
| yz | 0.9 | 1.7 | −1.0 | 36.0 | 1.9 | 4.8 |
| xz | 1.9 | 3.7 | −4.0 | 1.9 | 26.8 | 0.8 |
| xy | 4.5 | 3.8 | −0.4 | 4.8 | 0.8 | 29.5 |

Its least eigenvalue is 25.8 GPa, so it resists every strain. Its inverse is the compliance S, and one over the sum of S's upper left nine entries is the static bulk modulus under even pressure, 55.4 GPa.

#### Grüneisen parameters

The force constants were calculated again in each of the twelve strained cells. A mode with eigenvector e and angular frequency ω then has γᵢ = −⟨e|∂D/∂εᵢ|e⟩/(2ω²) = −∂ln ω/∂εᵢ, where D is the dynamical matrix, and its volume parameter is the mean of γ along x, y and z. The optical modes at Γ are these. Modes within 0.005 THz share their mean. No separate long-range electric term is added to the phonons, so the splitting of longitudinal from transverse optical modes is missing at Γ and rough near it.

| Mode | THz | Mostly | γ xx | γ yy | γ zz | γ volume |
| --- | --- | --- | --- | --- | --- | --- |
| 4 | 1.79 | O 67% | 2.12 | −6.79 | −3.02 | −2.56 |
| 5 | 2.51 | O 37% | 1.85 | 2.18 | 1.48 | 1.84 |
| 6 | 2.79 | Ta 35% | 0.97 | 0.54 | 1.18 | 0.90 |
| 7 | 2.92 | Na 37% | 0.93 | 1.72 | 0.74 | 1.13 |
| 8 | 3.11 | Na 38% | 1.41 | 1.21 | 0.85 | 1.16 |
| 9 | 3.37 | Na 78% | 0.96 | 0.22 | 0.64 | 0.61 |
| 10 | 3.64 | Na 48% | 1.27 | 1.28 | 0.85 | 1.13 |
| 11 | 3.67 | Na 72% | 1.19 | 1.85 | 1.83 | 1.62 |
| 12 | 3.95 | Na 74% | 2.06 | 0.45 | 0.87 | 1.13 |
| 13 | 4.03 | Na 62% | 2.56 | 1.57 | 1.35 | 1.83 |
| 14 | 4.18 | Na 59% | 1.71 | 0.93 | 0.85 | 1.16 |
| 15 | 4.20 | Na 69% | 3.83 | 1.16 | 1.24 | 2.08 |
| 16 | 4.47 | Na 76% | 1.52 | 1.45 | 1.03 | 1.33 |
| 17 | 4.57 | Na 71% | 2.74 | 1.31 | 1.54 | 1.86 |
| 18 | 4.60 | Na 62% | 1.81 | 1.34 | 1.26 | 1.47 |
| 19 | 4.79 | Na 61% | 1.76 | 1.24 | 1.53 | 1.51 |
| 20 | 4.88 | Na 71% | 1.21 | 0.69 | 0.95 | 0.95 |
| 21 | 4.99 | Na 81% | 2.33 | 1.37 | 1.35 | 1.68 |
| 22 | 5.17 | Na 69% | 1.23 | 0.71 | 1.97 | 1.30 |
| 23 | 5.24 | Na 75% | 1.88 | 1.62 | 1.48 | 1.66 |
| 24 | 5.35 | Na 81% | 1.99 | 1.45 | 0.88 | 1.44 |
| 25 | 5.45 | Na 79% | 1.79 | 1.17 | 1.19 | 1.38 |
| 26 | 5.47 | Na 62% | 1.95 | 1.56 | 1.58 | 1.70 |
| 27 | 5.55 | Na 71% | 1.13 | 1.22 | 1.71 | 1.36 |
| 28 | 5.73 | Na 66% | 1.11 | 1.22 | 1.94 | 1.42 |
| 29 | 5.78 | Na 78% | 1.92 | 1.40 | 2.16 | 1.83 |
| 30 | 5.86 | Na 85% | 1.38 | 1.27 | 1.61 | 1.42 |
| 31 | 5.99 | Na 80% | 1.39 | 1.26 | 0.97 | 1.21 |
| 32 | 6.10 | Na 73% | 2.04 | 2.29 | 1.41 | 1.91 |
| 33 | 6.15 | Na 67% | 1.43 | 2.44 | 1.54 | 1.80 |
| 34 | 6.21 | Na 79% | 1.51 | 1.41 | 1.38 | 1.43 |
| 35 | 6.34 | Na 80% | 1.13 | 1.24 | 1.42 | 1.26 |
| 36 | 6.41 | Na 85% | 1.29 | 1.27 | 1.35 | 1.31 |
| 37 | 6.55 | Na 86% | 1.40 | 1.28 | 1.71 | 1.46 |
| 38 | 6.64 | Na 85% | 1.53 | 2.29 | 1.62 | 1.81 |
| 39 | 6.71 | Na 88% | 1.28 | 0.65 | 1.57 | 1.17 |
| 40 | 6.82 | Na 80% | 1.12 | 1.18 | 1.58 | 1.29 |
| 41 | 7.01 | Na 82% | 0.87 | 1.13 | 1.46 | 1.15 |
| 42 | 7.12 | Na 78% | 1.25 | 1.23 | 1.40 | 1.29 |
| 43 | 7.26 | Na 84% | 1.54 | 1.18 | 1.53 | 1.41 |
| 44 | 7.36 | Na 78% | 1.46 | 1.53 | 1.65 | 1.55 |
| 45 | 7.42 | Na 78% | 1.87 | 1.58 | 1.26 | 1.57 |
| 46 | 7.53 | Na 86% | 1.09 | 1.12 | 1.45 | 1.22 |
| 47 | 7.55 | Na 87% | 1.76 | 1.13 | 1.25 | 1.38 |
| 48 | 7.65 | Na 76% | 1.44 | 1.43 | 1.20 | 1.36 |
| 49 | 7.89 | Na 73% | 0.84 | 1.28 | 0.92 | 1.02 |
| 50 | 7.90 | Na 70% | 1.15 | 1.32 | 1.34 | 1.27 |
| 51 | 7.98 | Na 74% | 1.42 | 1.41 | 1.05 | 1.29 |
| 52 | 8.02 | Na 76% | 1.34 | 1.02 | 1.54 | 1.30 |
| 53 | 8.13 | Na 78% | 1.47 | 1.03 | 0.96 | 1.15 |
| 54 | 8.30 | Na 80% | 1.63 | 1.12 | 1.59 | 1.45 |
| 55 | 8.42 | Na 71% | 1.80 | 1.10 | 1.02 | 1.31 |
| 56 | 8.47 | Na 81% | 0.98 | 1.25 | 1.22 | 1.15 |
| 57 | 8.64 | Na 83% | 1.08 | 1.16 | 1.85 | 1.36 |
| 58 | 8.76 | Na 64% | 2.29 | 0.72 | 1.36 | 1.46 |
| 59 | 8.88 | Na 55% | 1.40 | 1.55 | 0.92 | 1.29 |
| 60 | 9.12 | Na 77% | 0.84 | 2.06 | 1.12 | 1.34 |
| 61 | 9.26 | O 53% | 2.23 | 0.95 | 0.96 | 1.38 |
| 62 | 9.51 | Na 58% | 1.64 | 1.27 | 0.94 | 1.28 |
| 63 | 9.56 | O 54% | 1.30 | 1.16 | 1.42 | 1.29 |
| 64 | 9.73 | O 86% | 0.17 | 0.36 | 0.43 | 0.32 |
| 65 | 10.06 | O 75% | 1.58 | 0.89 | 1.11 | 1.19 |
| 66 | 10.27 | O 79% | 1.31 | 1.02 | 0.82 | 1.05 |
| 67 | 10.50 | O 85% | 2.07 | 0.90 | 0.82 | 1.26 |
| 68 | 10.86 | O 86% | 1.01 | 0.82 | 1.59 | 1.14 |
| 69 | 10.90 | O 92% | 0.76 | 1.21 | 0.45 | 0.81 |
| 70 | 11.15 | O 79% | 0.67 | 0.63 | 1.28 | 0.86 |
| 71 | 11.33 | O 85% | 0.45 | 0.77 | 0.56 | 0.59 |
| 72 | 11.52 | O 80% | 0.51 | 0.44 | 0.85 | 0.60 |
| 73 | 11.71 | O 84% | 0.94 | 1.44 | 0.82 | 1.07 |
| 74 | 11.73 | O 82% | 0.75 | 0.91 | 0.68 | 0.78 |
| 75 | 11.87 | O 85% | 0.51 | 0.33 | 1.63 | 0.82 |
| 76 | 12.11 | O 81% | 0.60 | 1.14 | 0.44 | 0.73 |
| 77 | 12.18 | O 86% | 0.44 | 1.48 | 0.42 | 0.78 |
| 78 | 12.41 | O 77% | 0.98 | 1.06 | 0.63 | 0.89 |
| 79 | 13.16 | O 90% | 1.03 | 0.56 | 0.58 | 0.72 |
| 80 | 13.37 | O 88% | 0.78 | 0.72 | 0.73 | 0.74 |
| 81 | 13.55 | O 91% | 0.80 | 0.76 | 0.59 | 0.72 |
| 82 | 13.65 | O 90% | 0.76 | 0.91 | 1.07 | 0.91 |
| 83 | 13.84 | O 87% | 0.63 | 1.05 | 0.59 | 0.76 |
| 84 | 14.21 | O 97% | 0.55 | 1.18 | 0.79 | 0.84 |
| 85 | 14.55 | O 94% | 0.39 | 0.81 | 0.79 | 0.66 |
| 86 | 15.11 | O 97% | 1.01 | 0.97 | 0.76 | 0.91 |
| 87 | 15.44 | O 95% | 0.59 | 0.88 | 1.17 | 0.88 |
| 88 | 15.73 | O 95% | 0.78 | 0.82 | 1.01 | 0.87 |
| 89 | 16.12 | O 94% | 0.51 | 1.29 | 0.68 | 0.82 |
| 90 | 16.71 | O 93% | 0.71 | 0.39 | 1.01 | 0.70 |
| 91 | 17.34 | O 90% | 1.11 | 0.37 | 0.50 | 0.66 |
| 92 | 17.59 | O 89% | 1.17 | 0.45 | 0.59 | 0.73 |
| 93 | 18.69 | O 98% | 0.86 | 0.74 | 0.69 | 0.76 |
| 94 | 19.98 | O 91% | 0.59 | 0.32 | 0.50 | 0.47 |
| 95 | 23.18 | O 97% | 0.66 | 0.28 | 0.21 | 0.38 |
| 96 | 24.09 | O 67% | 0.38 | 0.35 | 0.32 | 0.35 |
| 97 | 24.61 | O 82% | 0.27 | 0.35 | 0.25 | 0.29 |
| 98 | 24.96 | O 76% | 0.26 | 0.26 | 0.89 | 0.47 |
| 99 | 25.17 | O 72% | 0.53 | 0.32 | 0.33 | 0.39 |

Over the whole mesh, with the branches numbered by frequency at each wave vector:

| Branch | Range (THz) | Mean γ | Its standard deviation | Heat capacity at 300 K (k) | Mostly |
| --- | --- | --- | --- | --- | --- |
| 1 | 0.34 to 1.91 | 0.24 | 1.20 | 0.995 | O 40% |
| 2 | 0.38 to 2.28 | 0.69 | 0.57 | 0.993 | Na 31% |
| 3 | 0.67 to 2.55 | 0.49 | 0.71 | 0.991 | O 36% |
| 4 | 1.80 to 2.98 | 0.90 | 0.87 | 0.988 | O 30% |
| 5 | 2.21 to 3.13 | 1.25 | 0.35 | 0.984 | Na 34% |
| 6 | 2.31 to 3.38 | 1.18 | 0.30 | 0.982 | Na 36% |
| 7 | 2.57 to 3.44 | 1.08 | 0.24 | 0.980 | Na 37% |
| 8 | 2.78 to 3.65 | 1.22 | 0.29 | 0.978 | Na 47% |
| 9 | 3.38 to 3.72 | 1.12 | 0.39 | 0.973 | Na 68% |
| 10 | 3.57 to 3.87 | 1.31 | 0.30 | 0.971 | Na 59% |
| 11 | 3.69 to 3.98 | 1.18 | 0.27 | 0.969 | Na 62% |
| 12 | 3.78 to 4.05 | 1.30 | 0.30 | 0.968 | Na 63% |
| 13 | 3.96 to 4.14 | 1.47 | 0.36 | 0.966 | Na 64% |
| 14 | 4.06 to 4.26 | 1.45 | 0.37 | 0.964 | Na 67% |
| 15 | 4.15 to 4.42 | 1.35 | 0.30 | 0.962 | Na 66% |
| 16 | 4.29 to 4.51 | 1.29 | 0.24 | 0.959 | Na 68% |
| 17 | 4.40 to 4.66 | 1.24 | 0.18 | 0.957 | Na 71% |
| 18 | 4.54 to 4.79 | 1.23 | 0.18 | 0.955 | Na 68% |
| 19 | 4.65 to 4.98 | 1.34 | 0.18 | 0.952 | Na 70% |
| 20 | 4.76 to 5.08 | 1.33 | 0.18 | 0.950 | Na 73% |
| 21 | 4.83 to 5.15 | 1.33 | 0.20 | 0.949 | Na 74% |
| 22 | 4.86 to 5.22 | 1.35 | 0.15 | 0.947 | Na 72% |
| 23 | 5.01 to 5.31 | 1.33 | 0.15 | 0.945 | Na 73% |
| 24 | 5.11 to 5.42 | 1.47 | 0.15 | 0.942 | Na 71% |
| 25 | 5.31 to 5.51 | 1.46 | 0.20 | 0.940 | Na 74% |
| 26 | 5.42 to 5.59 | 1.44 | 0.14 | 0.938 | Na 77% |
| 27 | 5.50 to 5.66 | 1.47 | 0.16 | 0.936 | Na 76% |
| 28 | 5.59 to 5.74 | 1.49 | 0.14 | 0.934 | Na 77% |
| 29 | 5.67 to 5.87 | 1.48 | 0.14 | 0.932 | Na 77% |
| 30 | 5.75 to 5.92 | 1.46 | 0.16 | 0.931 | Na 79% |
| 31 | 5.86 to 5.99 | 1.39 | 0.14 | 0.929 | Na 79% |
| 32 | 5.91 to 6.08 | 1.46 | 0.18 | 0.927 | Na 78% |
| 33 | 5.99 to 6.16 | 1.44 | 0.17 | 0.925 | Na 78% |
| 34 | 6.08 to 6.26 | 1.41 | 0.16 | 0.923 | Na 78% |
| 35 | 6.17 to 6.38 | 1.43 | 0.19 | 0.920 | Na 80% |
| 36 | 6.19 to 6.47 | 1.47 | 0.14 | 0.918 | Na 80% |
| 37 | 6.31 to 6.57 | 1.56 | 0.19 | 0.916 | Na 80% |
| 38 | 6.43 to 6.68 | 1.53 | 0.15 | 0.913 | Na 80% |
| 39 | 6.49 to 6.78 | 1.46 | 0.20 | 0.911 | Na 80% |
| 40 | 6.60 to 6.92 | 1.49 | 0.16 | 0.908 | Na 79% |
| 41 | 6.77 to 7.02 | 1.40 | 0.15 | 0.905 | Na 80% |
| 42 | 6.88 to 7.13 | 1.41 | 0.13 | 0.902 | Na 79% |
| 43 | 6.94 to 7.28 | 1.40 | 0.11 | 0.899 | Na 81% |
| 44 | 7.05 to 7.36 | 1.37 | 0.13 | 0.896 | Na 81% |
| 45 | 7.13 to 7.44 | 1.36 | 0.10 | 0.893 | Na 81% |
| 46 | 7.24 to 7.56 | 1.37 | 0.13 | 0.890 | Na 82% |
| 47 | 7.42 to 7.63 | 1.45 | 0.14 | 0.887 | Na 82% |
| 48 | 7.54 to 7.80 | 1.37 | 0.12 | 0.884 | Na 78% |
| 49 | 7.68 to 7.88 | 1.31 | 0.12 | 0.880 | Na 75% |
| 50 | 7.81 to 7.98 | 1.32 | 0.11 | 0.877 | Na 76% |
| 51 | 7.91 to 8.09 | 1.32 | 0.11 | 0.874 | Na 74% |
| 52 | 8.01 to 8.19 | 1.29 | 0.13 | 0.871 | Na 76% |
| 53 | 8.12 to 8.30 | 1.29 | 0.11 | 0.868 | Na 72% |
| 54 | 8.23 to 8.39 | 1.26 | 0.09 | 0.865 | Na 71% |
| 55 | 8.31 to 8.51 | 1.22 | 0.09 | 0.862 | Na 75% |
| 56 | 8.46 to 8.68 | 1.32 | 0.07 | 0.857 | Na 70% |
| 57 | 8.58 to 8.78 | 1.33 | 0.07 | 0.854 | Na 68% |
| 58 | 8.71 to 8.90 | 1.33 | 0.06 | 0.850 | Na 68% |
| 59 | 8.84 to 9.04 | 1.30 | 0.06 | 0.845 | Na 65% |
| 60 | 8.99 to 9.18 | 1.31 | 0.10 | 0.841 | Na 66% |
| 61 | 9.11 to 9.37 | 1.31 | 0.08 | 0.836 | Na 61% |
| 62 | 9.44 to 9.59 | 1.22 | 0.14 | 0.828 | O 58% |
| 63 | 9.56 to 9.68 | 1.24 | 0.13 | 0.824 | Na 48% |
| 64 | 9.66 to 9.78 | 0.73 | 0.26 | 0.821 | O 67% |
| 65 | 9.97 to 10.24 | 1.35 | 0.08 | 0.809 | O 67% |
| 66 | 10.25 to 10.61 | 0.96 | 0.09 | 0.798 | O 83% |
| 67 | 10.51 to 10.77 | 1.23 | 0.11 | 0.790 | O 81% |
| 68 | 10.72 to 10.89 | 1.04 | 0.14 | 0.784 | O 84% |
| 69 | 10.91 to 11.14 | 0.81 | 0.06 | 0.776 | O 88% |
| 70 | 11.16 to 11.32 | 0.75 | 0.15 | 0.769 | O 83% |
| 71 | 11.30 to 11.46 | 0.81 | 0.15 | 0.765 | O 82% |
| 72 | 11.43 to 11.64 | 0.76 | 0.13 | 0.759 | O 82% |
| 73 | 11.52 to 11.73 | 0.92 | 0.10 | 0.755 | O 83% |
| 74 | 11.65 to 11.94 | 0.74 | 0.10 | 0.750 | O 85% |
| 75 | 11.85 to 12.10 | 0.72 | 0.05 | 0.743 | O 83% |
| 76 | 12.07 to 12.29 | 0.77 | 0.05 | 0.736 | O 84% |
| 77 | 12.18 to 12.49 | 0.80 | 0.05 | 0.730 | O 83% |
| 78 | 12.44 to 13.18 | 0.72 | 0.09 | 0.707 | O 85% |
| 79 | 13.16 to 13.34 | 0.72 | 0.04 | 0.698 | O 89% |
| 80 | 13.28 to 13.47 | 0.77 | 0.06 | 0.691 | O 89% |
| 81 | 13.51 to 13.84 | 0.78 | 0.05 | 0.682 | O 89% |
| 82 | 13.66 to 13.97 | 0.81 | 0.04 | 0.675 | O 90% |
| 83 | 13.84 to 14.24 | 0.79 | 0.04 | 0.668 | O 89% |
| 84 | 14.13 to 14.46 | 0.80 | 0.04 | 0.659 | O 94% |
| 85 | 14.47 to 14.73 | 0.69 | 0.03 | 0.646 | O 94% |
| 86 | 15.00 to 15.34 | 0.87 | 0.03 | 0.625 | O 96% |
| 87 | 15.35 to 15.63 | 0.87 | 0.02 | 0.613 | O 95% |
| 88 | 15.72 to 16.16 | 0.85 | 0.02 | 0.600 | O 94% |
| 89 | 16.11 to 16.77 | 0.79 | 0.04 | 0.582 | O 93% |
| 90 | 16.69 to 17.16 | 0.73 | 0.04 | 0.563 | O 93% |
| 91 | 17.01 to 17.63 | 0.69 | 0.08 | 0.547 | O 90% |
| 92 | 17.59 to 18.41 | 0.68 | 0.08 | 0.527 | O 88% |
| 93 | 18.66 to 18.98 | 0.77 | 0.01 | 0.494 | O 96% |
| 94 | 19.99 to 20.85 | 0.45 | 0.01 | 0.440 | O 92% |
| 95 | 23.14 to 23.44 | 0.39 | 0.00 | 0.352 | O 96% |
| 96 | 24.11 to 24.44 | 0.34 | 0.02 | 0.323 | O 71% |
| 97 | 24.56 to 24.80 | 0.33 | 0.04 | 0.313 | O 79% |
| 98 | 24.91 to 25.24 | 0.44 | 0.02 | 0.304 | O 80% |
| 99 | 25.20 to 25.88 | 0.40 | 0.01 | 0.289 | O 68% |

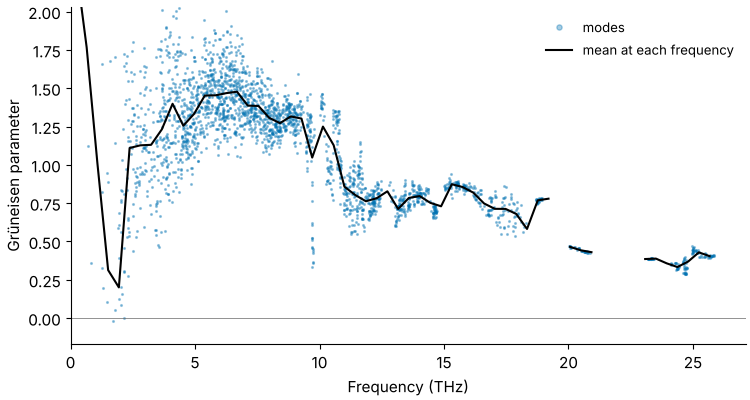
The volume Grüneisen parameters of 2,500 modes of F2 picked at random from the mesh, of which 29 lie outside the plot. A positive one softens as the crystal swells. Modes with a negative one hold 1.2% of the heat capacity at 300 K.

#### Expansion to first order

Warming at a fixed cell builds up a thermal pressure, positive in compression, whose slope with temperature is Σ c·γᵢ/V over the modes, where c is a mode's heat capacity. Letting the cell yield turns that into α = S·Σ c·γ/V. At 300 K, Cv = 2.4482 k per atom and V = 13.576 Å³ per atom, so Cv/V = 2.4898 MPa/K.

| Direction | γ, weighted by heat capacity | Thermal pressure's slope (MPa/K) | α (10⁻⁶/K) |
| --- | --- | --- | --- |
| xx | 1.268 | 3.157 | 19.45 |
| yy | 1.074 | 2.675 | 16.53 |
| zz | 1.127 | 2.805 | 15.96 |
| yz | 0.059 | 0.148 | 4.89 |
| xz | −0.093 | −0.232 | −10.03 |
| xy | −0.033 | −0.083 | −8.26 |

The first three add up to a volume coefficient of 51.9×10⁻⁶/K, and the shears are engineering strains. The tensor's principal values are 12.3, 14.1, 25.6×10⁻⁶/K. Zero-point motion alone swells the static cell by 1.17% in volume. The heat capacity at constant pressure adds T·V·α·C·α, which is 0.0455 k per atom at 300 K.

| T (K) | γ = αBV/Cv | α along a (10⁻⁶/K) | along b | along c | α volume | Volume over the static one (%) | Cp (J/(K mol of atoms)) |
| --- | --- | --- | --- | --- | --- | --- | --- |
| 30 | 0.869 | 0.93 | 0.42 | 0.37 | 1.77 | 1.176 | 0.921 |
| 40 | 1.020 | 2.02 | 0.91 | 0.93 | 4.13 | 1.179 | 1.834 |
| 50 | 1.116 | 3.40 | 1.59 | 1.72 | 7.32 | 1.185 | 2.973 |
| 75 | 1.215 | 7.06 | 3.83 | 4.19 | 16.58 | 1.215 | 6.185 |
| 100 | 1.234 | 10.20 | 6.14 | 6.58 | 25.07 | 1.267 | 9.226 |
| 125 | 1.229 | 12.63 | 8.15 | 8.56 | 31.90 | 1.338 | 11.813 |
| 150 | 1.217 | 14.48 | 9.78 | 10.13 | 37.20 | 1.425 | 13.941 |
| 200 | 1.191 | 16.96 | 12.14 | 12.33 | 44.50 | 1.631 | 17.100 |
| 250 | 1.170 | 18.47 | 13.65 | 13.73 | 49.01 | 1.866 | 19.239 |
| 300 | 1.155 | 19.45 | 14.64 | 14.66 | 51.94 | 2.118 | 20.734 |
| 350 | 1.144 | 20.11 | 15.31 | 15.29 | 53.92 | 2.383 | 21.814 |
| 400 | 1.136 | 20.58 | 15.78 | 15.74 | 55.31 | 2.657 | 22.621 |
| 450 | 1.129 | 20.91 | 16.12 | 16.07 | 56.32 | 2.936 | 23.242 |
| 500 | 1.124 | 21.16 | 16.38 | 16.31 | 57.08 | 3.219 | 23.735 |
| 600 | 1.118 | 21.51 | 16.72 | 16.65 | 58.10 | 3.796 | 24.470 |
| 700 | 1.113 | 21.72 | 16.94 | 16.86 | 58.74 | 4.380 | 25.003 |
| 800 | 1.111 | 21.86 | 17.08 | 17.00 | 59.17 | 4.970 | 25.418 |
| 900 | 1.109 | 21.96 | 17.18 | 17.10 | 59.47 | 5.563 | 25.761 |
| 1000 | 1.107 | 22.04 | 17.26 | 17.18 | 59.68 | 6.159 | 26.058 |

Under 30 K the mesh is too coarse for the few modes that count.

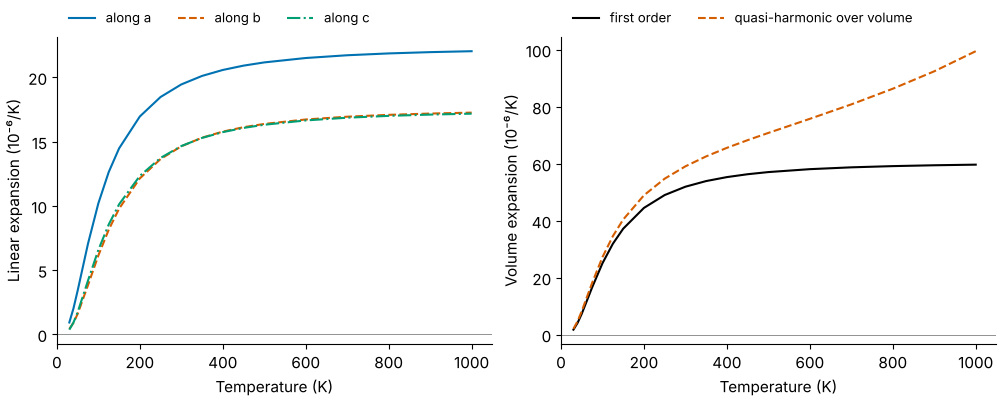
The coefficients of thermal expansion of F2, along the conventional cell's axes to first order (left) and of its volume (right). The quasi-harmonic curve ends where its least free energy leaves the volumes in the fit, or at 1,000 K.

#### The quasi-harmonic approximation over volume

At each of these volumes the cell's shape and the atoms were relaxed in the static potential, and the phonons were calculated again. Energies are in meV per atom, the static one being measured from the static minimum.

| Change (%) | Volume (Å³/atom) | Static energy | Static pressure (GPa) | Lowest mode (THz) | Mean (THz) | Phonons' free energy at 0 K | 300 K | 600 K | 900 K | In the fit |
| --- | --- | --- | --- | --- | --- | --- | --- | --- | --- | --- |
| −3.5 | 13.101 | 3.07 | 2.133 | 0.36 | 9.601 | 59.56 | 29.99 | −61.73 | −191.07 | yes |
| −2.0 | 13.304 | 0.97 | 1.171 | 0.35 | 9.463 | 58.70 | 28.56 | −64.26 | −194.76 | yes |
| −1.0 | 13.440 | 0.24 | 0.570 | 0.35 | 9.373 | 58.14 | 27.60 | −65.96 | −197.25 | yes |
| 0.0 | 13.576 | 0.00 | 0.000 | 0.34 | 9.283 | 57.59 | 26.61 | −67.74 | −199.85 | yes |
| 1.0 | 13.712 | 0.23 | −0.538 | 0.34 | 9.195 | 57.04 | 25.61 | −69.53 | −202.48 | yes |
| 2.0 | 13.847 | 0.90 | −1.046 | 0.33 | 9.108 | 56.50 | 24.61 | −71.33 | −205.12 | yes |
| 3.5 | 14.051 | 2.69 | −1.755 | 0.32 | 8.982 | 55.72 | 23.12 | −74.02 | −209.08 | yes |
| 5.0 | 14.255 | 5.34 | −2.404 | 0.30 | 8.861 | 54.97 | 21.65 | −76.71 | −213.03 | yes |
| 7.0 | 14.526 | 10.09 | −3.180 | 0.27 | 8.705 | 54.00 | 19.67 | −80.32 | −218.35 | yes |
| 9.5 | 14.866 | 17.74 | −4.017 | 0.17 | 8.521 | 52.86 | 17.20 | −84.90 | −225.11 | yes |

The static energy is fitted by a third-order Birch–Murnaghan curve, which gives the calculated pressures within 0.02 GPa, and the phonons' free energy by a parabola, which misses it at 300 K by at most 0.029 meV per atom. Their sum F is least at the equilibrium volume. There B = V·∂²F/∂V², α = (∂s/∂V)/B with s the entropy, and Cp = Cv + T·V·B·α².

| T (K) | Volume (Å³/atom) | B (GPa) | α volume (10⁻⁶/K) | The same to first order | Cp (J/(K mol of atoms)) |
| --- | --- | --- | --- | --- | --- |
| 0 | 13.7357 | 53.5 | 0.0 | 0.0 | 0.000 |
| 50 | 13.7375 | 53.4 | 8.2 | 7.3 | 3.070 |
| 75 | 13.7419 | 53.2 | 18.2 | 16.6 | 6.342 |
| 100 | 13.7498 | 52.9 | 27.2 | 25.1 | 9.408 |
| 125 | 13.7604 | 52.5 | 34.6 | 31.9 | 12.001 |
| 150 | 13.7732 | 52.1 | 40.4 | 37.2 | 14.130 |
| 200 | 13.8041 | 51.3 | 48.9 | 44.5 | 17.286 |
| 250 | 13.8403 | 50.4 | 54.8 | 49.0 | 19.426 |
| 300 | 13.8796 | 49.4 | 59.1 | 51.9 | 20.928 |
| 350 | 13.9219 | 48.5 | 62.6 | 53.9 | 22.024 |
| 400 | 13.9669 | 47.5 | 65.6 | 55.3 | 22.856 |
| 450 | 14.0137 | 46.5 | 68.3 | 56.3 | 23.510 |
| 500 | 14.0622 | 45.6 | 70.8 | 57.1 | 24.045 |
| 600 | 14.1659 | 43.5 | 75.8 | 58.1 | 24.896 |
| 700 | 14.2771 | 41.5 | 80.8 | 58.7 | 25.590 |
| 800 | 14.3971 | 39.3 | 86.3 | 59.2 | 26.221 |
| 900 | 14.5260 | 37.1 | 92.4 | 59.5 | 26.846 |
| 1000 | 14.6663 | 34.9 | 99.5 | 59.7 | 27.512 |

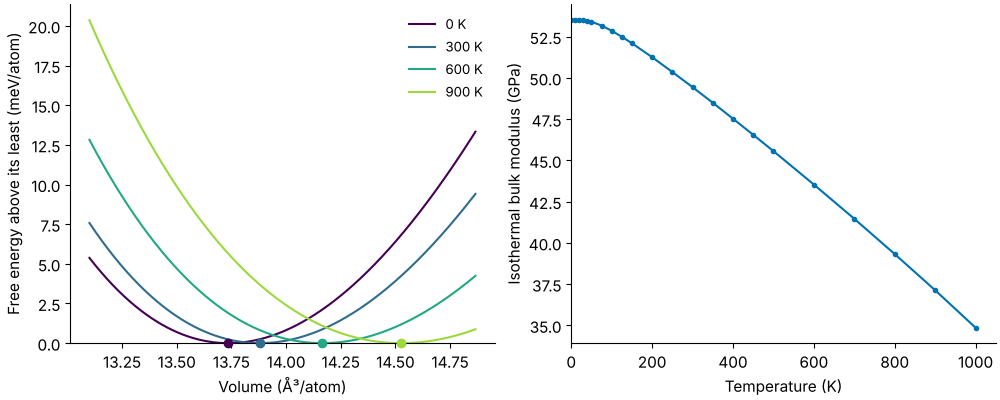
The fitted quasi-harmonic free energy of F2 against volume, each curve measured from its own lowest value, with a dot on each minimum that lies inside the range (left). The bulk modulus is the curvature at the minimum (right).

#### Error bars

The first-order calculation was repeated with a supercell of 231 atoms, a mesh of 8×6×6 and strains of ±1.0%. Its lowest mode is 0.38 THz. At 300 K the two runs give the following.

| Run | α along a (10⁻⁶/K) | along b | along c | α volume | γ = αBV/Cv | Static B (GPa) | Cp (J/(K mol of atoms)) | Entropy (J/(K mol of atoms)) |
| --- | --- | --- | --- | --- | --- | --- | --- | --- |
| Main | 19.45 | 14.64 | 14.66 | 51.94 | 1.16 | 55.37 | 20.73 | 21.95 |
| Repeated | 19.24 | 14.91 | 14.60 | 52.05 | 1.16 | 55.39 | 20.74 | 21.97 |

The fit over volume was repeated without an outer volume.

| Fit | B (GPa) | α volume (10⁻⁶/K) |
| --- | --- | --- |
| All volumes | 49.43 | 59.09 |
| Without the smallest | 49.68 | 59.08 |
| Without the largest | 49.38 | 59.26 |

The potential was tested against r²SCAN+rVV10 in a cell of 33 atoms of F2, at rest and with every atom moved at random by about 0.06 Å along each axis, one way and then the opposite way. The part of the forces that changes sign is harmonic, and the part that keeps its sign is anharmonic.

| Part | DFT's rms force (eV/Å) | The potential's over DFT's, by least squares | Rms miss |
| --- | --- | --- | --- |
| Harmonic | 0.9190 | 1.00 | 2% |
| Anharmonic | 0.1877 | 0.98 | 4% |

Scaling each set of constants to match DFT gives a further row. The expansion goes as the cubic constants over the square of the harmonic ones, γ as their plain ratio, B as the harmonic ones, and the entropy as −1.5R times their logarithm.

| Value | Source | Arithmetic | Change |
| --- | --- | --- | --- |
| Volume expansion, first order (10⁻⁶/K) | supercell, mesh and strain | 52.05 − 51.94 | 0.11 |
| Volume expansion, first order (10⁻⁶/K) | the two theories | 59.09 − 51.94 | 7.15 |
| Volume expansion, first order (10⁻⁶/K) | the potential against DFT | 51.94 × (1.00²/0.98 − 1) | 1.06 |
| Volume expansion, quasi-harmonic over volume (10⁻⁶/K) | the two theories | 51.94 − 59.09 | −7.15 |
| Volume expansion, quasi-harmonic over volume (10⁻⁶/K) | the fit's range | 59.26 − 59.09 | 0.17 |
| Volume expansion, quasi-harmonic over volume (10⁻⁶/K) | the potential against DFT | 59.09 × (1.00²/0.98 − 1) | 1.21 |
| Grüneisen parameter, αBV/Cv | supercell, mesh and strain | 1.16 − 1.16 | 0.00 |
| Grüneisen parameter, αBV/Cv | the two theories | 7.15 × 0.0222, which is BV/Cv in 10⁶ K | 0.16 |
| Grüneisen parameter, αBV/Cv | the potential against DFT | 1.16 × (1.00/0.98 − 1) | 0.02 |
| Cp (J/(K mol of atoms)) | supercell, mesh and strain | 20.74 − 20.73 | 0.01 |
| Cp (J/(K mol of atoms)) | the expansion's bar | 2 × 7.23/51.94 × 0.38, which is Cp − Cv | 0.11 |
| Vibrational entropy (J/(K mol of atoms)) | supercell, mesh and strain | 21.97 − 21.95 | 0.02 |
| Vibrational entropy (J/(K mol of atoms)) | the potential against DFT | 1.5R × ln 1.00 | 0.00 |
| Static bulk modulus (GPa) | supercell, mesh and strain | 55.39 − 55.37 | 0.02 |
| Static bulk modulus (GPa) | the potential against DFT | 55.37 × (1/1.00 − 1) | 0.00 |
| Bulk modulus, quasi-harmonic over volume (GPa) | the fit's range | 49.68 − 49.43 | 0.25 |
| Bulk modulus, quasi-harmonic over volume (GPa) | the potential against DFT | 49.43 × (1/1.00 − 1) | 0.00 |

A value's bar is the root of the sum of the squares of its changes, and at least one in the last place that is printed.

### The polymorph's values

| At 300 K | Value | Error bar | The bar covers |
| --- | --- | --- | --- |
| Volume expansion, first order (10⁻⁶/K) | 51.9 | ±7.2 | supercell, mesh and strain; the two theories; the potential against DFT |
| Volume expansion, quasi-harmonic over volume (10⁻⁶/K) | 59.1 | ±7.3 | the two theories; the fit's range; the potential against DFT |
| Grüneisen parameter, αBV/Cv | 1.16 | ±0.16 | supercell, mesh and strain; the two theories; the potential against DFT |
| Cp (J/(K mol of atoms)) | 20.73 | ±0.11 | supercell, mesh and strain; the expansion's bar |
| Vibrational entropy (J/(K mol of atoms)) | 21.95 | ±0.02 | supercell, mesh and strain; the potential against DFT |
| Static bulk modulus (GPa) | 55.4 | ±0.1 | supercell, mesh and strain; the potential against DFT |
| Bulk modulus, quasi-harmonic over volume (GPa) | 49.4 | ±0.2 | the fit's range; the potential against DFT |
| Cp (J/(g K)) | 0.729 | ±0.004 | supercell, mesh and strain; the expansion's bar |
| Debye temperature of the hot limit, from the mean square frequency (K) | 667 | not calculated | nothing |

The linear expansion of F2 at 300 K, to first order and in 10⁻⁶/K, is:

| Run | Along a | Along b | Along c | Least principal value | Middle | Greatest |
| --- | --- | --- | --- | --- | --- | --- |
| Main | 19.5 | 14.6 | 14.7 | 12.3 | 14.1 | 25.6 |
| Repeated with other settings | 19.2 | 14.9 | 14.6 | 11.9 | 14.4 | 25.7 |

As a test, six supercells were drawn from the harmonic phonons' own distribution of displacements, with zero-point motion. This is the rms force that the harmonic constants miss in them, as a share of the whole, at the first of 100, 300 and 600 K where it passes 40%. A large share need not shift an element's mean frequency much.

| T (K) | All atoms of F2 | O | Na | V | Sb | Ta |
| --- | --- | --- | --- | --- | --- | --- |
| 600 | 34% | 37% | 42% | 22% | 21% | 21% |

No bar covers anharmonicity beyond the quasi-harmonic level or the functional's error. The test against DFT enters only as overall ratios of the forces in a fixed cell, and strains nothing, so the potential's error can be far over these bars, most of all in the bulk modulus. For Na in F2 42% of the rms force isn't harmonic at 600 K, so that element's motion is rough from there. No separate long-range electric term is added to the phonons, so the splitting of longitudinal from transverse optical modes is missing at Γ and rough near it. Values above room temperature assume that the phase survives.

## Powder patterns and thermal motion of polymorph F2

DFT here is VASP in r²SCAN+rVV10.

The phonons here are calculated in the learned interatomic potential that was used for the structure search.

A powder pattern is how a laboratory would recognise the phase. The lines' places follow from the cell by Bragg's law, λ = 2d sin θ, and their strengths from the structure factor F = Σ f·exp(−2π² g·U·g)·exp(2πi g·r), summed over the atoms. Here g is the reciprocal vector of length 1/d, r an atom's place, U its tensor of mean square displacements, and f its scattering strength. For X-rays f starts at the atomic number and falls with sin θ/λ, and for neutrons it's a fixed length, which doesn't grow with the atomic number. Both come from standard tables for neutral, natural atoms. The wavelength is set to λ = 1.5406 Å (copper Kα₁) throughout.

Polymorph F2's values are those of ordering F2-1 (P1, 33 atoms) alone. It stands for 100% of the weight at 300 K, which is its own and that of any other orderings that weren't calculated and are assigned to it. It is periodic, so disorder among the sites isn't included.

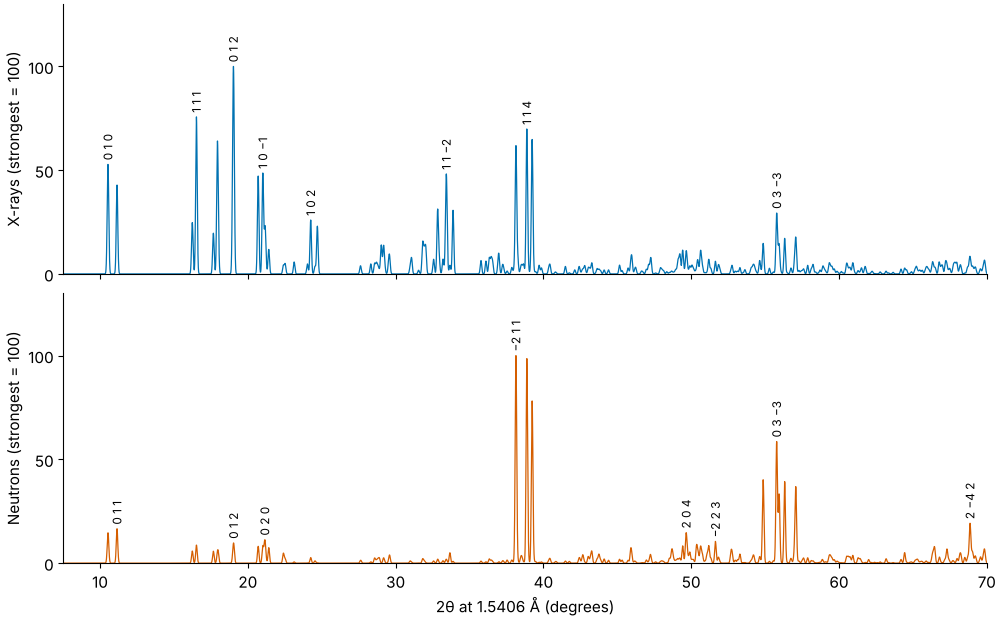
The calculated powder pattern of F2, for X-rays (top) and neutrons (bottom). Lines are given a full width of 0.12°, and some strong peaks are labelled, in the conventional cell of F2, by the reflection that adds the most at their top.

### Polymorph F2

DFT's static cell, in P1, has a = 5.710, b = 9.642 and c = 9.671 Å, with α = 61.2°, β = 73.3° and γ = 74.6°. The thermal strain comes from the learned potential's phonons in twelve strained cells. To first order it is the elastic compliance times Σ E·γ/V, where E is a mode's energy with its zero-point part, γ its Grüneisen tensor and V the volume. At 300 K that gives 0.77%, 0.63% and 0.62% along a, b and c. The cell then has a = 5.754, b = 9.703 and c = 9.732 Å, with α = 61.1°, β = 73.5° and γ = 74.7°, which is 2.1% larger in volume. The fractional coordinates are left as DFT's.

#### Thermal motion

An atom of mass m has U = Σ E·e·e*/(m·ω²), averaged over the mesh's wave vectors and summed over the branches, where E is a mode's energy with its zero-point part and e the atom's part of its eigenvector. These come from the learned potential's harmonic phonons, on a mesh of 10×6×6. A finite mesh misses a little of the longest waves' motion. At 300 K the distinct sites have the following, in Å², with B = 8π²U for the mean.

| Element and Wyckoff letter | x | y | z | Least U | Middle | Greatest | Mean U | B |
| --- | --- | --- | --- | --- | --- | --- | --- | --- |
| O a | 0.9360 | 0.0410 | 0.7597 | 0.0064 | 0.0077 | 0.0146 | 0.0096 | 0.76 |
| O a | 0.9032 | 0.7595 | 0.0452 | 0.0066 | 0.0079 | 0.0129 | 0.0091 | 0.72 |
| O a | 0.6047 | 0.0568 | 0.0572 | 0.0060 | 0.0089 | 0.0099 | 0.0083 | 0.65 |
| O a | 0.5691 | 0.7152 | 0.4239 | 0.0059 | 0.0073 | 0.0094 | 0.0075 | 0.59 |
| O a | 0.5635 | 0.4217 | 0.7237 | 0.0056 | 0.0075 | 0.0106 | 0.0079 | 0.62 |
| O a | 0.0893 | 0.8981 | 0.1710 | 0.0060 | 0.0081 | 0.0179 | 0.0106 | 0.84 |
| O a | 0.3597 | 0.4932 | 0.2443 | 0.0075 | 0.0118 | 0.0403 | 0.0199 | 1.57 |
| O a | 0.2456 | 0.1748 | 0.3435 | 0.0086 | 0.0153 | 0.0479 | 0.0239 | 1.89 |
| O a | 0.4510 | 0.2335 | 0.5331 | 0.0070 | 0.0094 | 0.0165 | 0.0110 | 0.87 |
| O a | 0.7360 | 0.8644 | 0.5706 | 0.0060 | 0.0072 | 0.0087 | 0.0073 | 0.58 |
| O a | 0.7219 | 0.5740 | 0.8674 | 0.0062 | 0.0074 | 0.0092 | 0.0076 | 0.60 |
| O a | 0.9999 | 0.5647 | 0.5656 | 0.0057 | 0.0076 | 0.0081 | 0.0071 | 0.56 |
| O a | 0.2942 | 0.7182 | 0.7196 | 0.0057 | 0.0087 | 0.0099 | 0.0081 | 0.64 |
| O a | 0.7308 | 0.2424 | 0.2427 | 0.0086 | 0.0120 | 0.0147 | 0.0118 | 0.93 |
| O a | 0.0765 | 0.1808 | 0.9057 | 0.0063 | 0.0081 | 0.0125 | 0.0090 | 0.71 |
| Na a | 0.1413 | 0.4822 | 0.7925 | 0.0083 | 0.0104 | 0.0161 | 0.0116 | 0.92 |
| Na a | 0.4143 | 0.4925 | 0.4989 | 0.0082 | 0.0110 | 0.0119 | 0.0104 | 0.82 |
| Na a | 0.1499 | 0.7918 | 0.4841 | 0.0079 | 0.0107 | 0.0166 | 0.0117 | 0.93 |
| Na a | 0.8863 | 0.7965 | 0.7946 | 0.0076 | 0.0088 | 0.0111 | 0.0092 | 0.72 |
| Na a | 0.9755 | 0.6526 | 0.3062 | 0.0080 | 0.0107 | 0.0112 | 0.0100 | 0.79 |
| Na a | 0.9758 | 0.3056 | 0.6575 | 0.0076 | 0.0120 | 0.0151 | 0.0115 | 0.91 |
| Na a | 0.4902 | 0.1746 | 0.7972 | 0.0098 | 0.0107 | 0.0134 | 0.0113 | 0.89 |
| Na a | 0.1753 | 0.1289 | 0.1410 | 0.0092 | 0.0127 | 0.0178 | 0.0132 | 1.05 |
| Na a | 0.6849 | 0.3156 | 0.9676 | 0.0076 | 0.0114 | 0.0134 | 0.0108 | 0.85 |
| Na a | 0.6747 | 0.9668 | 0.3177 | 0.0079 | 0.0105 | 0.0185 | 0.0123 | 0.97 |
| Na a | 0.4892 | 0.8008 | 0.1785 | 0.0092 | 0.0106 | 0.0170 | 0.0123 | 0.97 |
| Na a | 0.3358 | 0.9761 | 0.6338 | 0.0092 | 0.0100 | 0.0183 | 0.0125 | 0.99 |
| Na a | 0.7878 | 0.5195 | 0.1055 | 0.0107 | 0.0110 | 0.0202 | 0.0140 | 1.10 |
| Na a | 0.8599 | 0.1004 | 0.5076 | 0.0108 | 0.0125 | 0.0139 | 0.0124 | 0.98 |
| Na a | 0.3164 | 0.6480 | 0.9739 | 0.0100 | 0.0114 | 0.0197 | 0.0137 | 1.08 |
| V a | 0.4385 | 0.2875 | 0.3381 | 0.0061 | 0.0081 | 0.0104 | 0.0082 | 0.65 |
| Sb a | 0.6479 | 0.6427 | 0.6444 | 0.0041 | 0.0046 | 0.0051 | 0.0046 | 0.36 |
| Ta a | 0.9313 | 0.9861 | 0.9847 | 0.0048 | 0.0053 | 0.0056 | 0.0052 | 0.41 |

| T (K) | Mean U of O | Mean U of Na | Mean U of V | Mean U of Sb | Mean U of Ta |
| --- | --- | --- | --- | --- | --- |
| 0 | 0.0037 | 0.0039 | 0.0018 | 0.0009 | 0.0009 |
| 100 | 0.0050 | 0.0053 | 0.0032 | 0.0018 | 0.0019 |
| 200 | 0.0076 | 0.0083 | 0.0057 | 0.0031 | 0.0035 |
| 300 | 0.0106 | 0.0118 | 0.0082 | 0.0046 | 0.0052 |
| 400 | 0.0137 | 0.0154 | 0.0108 | 0.0060 | 0.0069 |
| 600 | 0.0200 | 0.0227 | 0.0161 | 0.0090 | 0.0103 |
| 900 | 0.0297 | 0.0339 | 0.0240 | 0.0134 | 0.0155 |

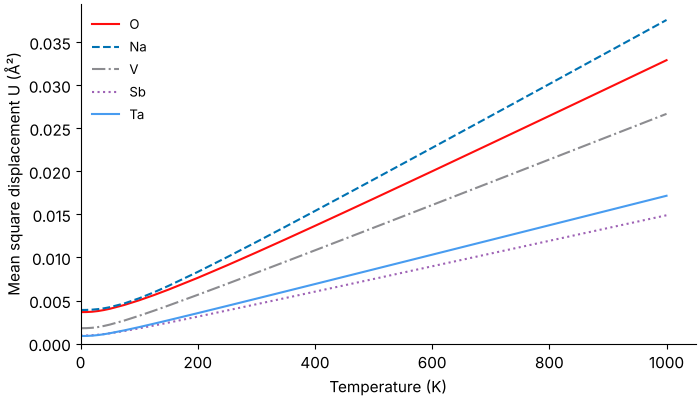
The harmonic mean square displacement along one direction in F2, averaged over directions and over each element's atoms. What remains at 0 K is zero-point motion.

#### The strongest X-ray line, worked through

For 1 1 1, d = 5.3612 Å, so 2θ = 16.52° and sin θ/λ = 0.0933 per Å. Each element's sum is over its atoms in the calculated cell of 33, and holds their phases and thermal factors.

| Element | f (electrons) | Sum, real part | Imaginary part |
| --- | --- | --- | --- |
| O | 7.34 | 2.862 | −0.190 |
| Na | 9.87 | −2.635 | 1.199 |
| V | 20.73 | 0.914 | 0.390 |
| Sb | 47.66 | 0.915 | −0.396 |
| Ta | 69.26 | 0.814 | −0.575 |

Adding f times each sum gives |F| = 120.8 electrons. The line's strength is |F|² times the number of equivalent reflections, 2, times the Lorentz and polarisation factor (1 + cos²2θ)/(sin²θ·cos θ) = 93.9. Neutrons have the same form without the factor 1 + cos²2θ.

#### Lines

From 2θ = 3.1° to 70°, 312 distinct reflections reach 1% of the strongest for X-rays or for neutrons. These are the 150 strongest. Reflections that overlap are listed apart.

| h k l | d (Å) | 2θ (°) | Equivalents | X-ray F (electrons) | X-ray strength (strongest = 100) | Neutron F (fm) | Neutron strength (strongest = 100) |
| --- | --- | --- | --- | --- | --- | --- | --- |
| 0 1 0 | 8.4003 | 10.52 | 2 | 49.3 | 41.6 | 10.7 | 8.0 |
| 0 0 1 | 8.3745 | 10.56 | 2 | 43.2 | 31.7 | 10.6 | 7.7 |
| 0 1 1 | 7.9301 | 11.15 | 2 | 60.9 | 56.6 | 16.5 | 16.9 |
| 1 0 0 | 5.4529 | 16.24 | 2 | 67.9 | 32.7 | 14.2 | 5.9 |
| 1 1 1 | 5.3612 | 16.52 | 2 | 120.8 | 100.0 | 17.7 | 8.9 |
| 1 0 1 | 5.0159 | 17.67 | 2 | 65.9 | 26.0 | 15.3 | 5.8 |
| 0 1 −1 | 4.9412 | 17.94 | 2 | 111.8 | 72.3 | 11.6 | 3.2 |
| 1 1 0 | 4.9264 | 17.99 | 2 | 58.9 | 20.0 | 13.5 | 4.3 |
| 0 2 1 | 4.6682 | 19.00 | 2 | 116.7 | 70.1 | 12.9 | 3.6 |
| 0 1 2 | 4.6550 | 19.05 | 2 | 126.7 | 82.1 | 18.8 | 7.6 |
| 1 −1 0 | 4.2874 | 20.70 | 2 | 120.3 | 62.3 | 21.3 | 8.3 |
| 1 0 −1 | 4.2245 | 21.01 | 2 | 123.3 | 63.4 | 21.5 | 8.2 |
| 0 2 0 | 4.2001 | 21.14 | 2 | 55.9 | 12.9 | 21.0 | 7.8 |
| 1 1 2 | 4.1924 | 21.18 | 2 | 55.4 | 12.6 | 11.3 | 2.2 |
| 0 0 2 | 4.1873 | 21.20 | 2 | 46.3 | 8.8 | 13.3 | 3.1 |
| 1 2 1 | 4.1459 | 21.42 | 2 | 62.4 | 15.6 | 21.1 | 7.6 |
| 0 2 2 | 3.9651 | 22.40 | 2 | 38.0 | 5.3 | 17.5 | 4.8 |
| −1 1 1 | 3.9444 | 22.52 | 2 | 41.8 | 6.3 | 12.0 | 2.2 |
| 1 2 2 | 3.8418 | 23.13 | 2 | 47.2 | 7.6 | 6.4 | 0.6 |
| 1 −1 1 | 3.7000 | 24.03 | 2 | 44.9 | 6.4 | 2.8 | 0.1 |
| 1 0 2 | 3.6667 | 24.25 | 2 | 105.3 | 34.3 | 14.2 | 2.7 |
| 1 1 −1 | 3.6242 | 24.54 | 2 | 39.5 | 4.7 | 9.2 | 1.1 |
| 1 2 0 | 3.6009 | 24.70 | 2 | 101.0 | 30.4 | 3.7 | 0.2 |
| 0 2 −1 | 3.2275 | 27.62 | 2 | 42.2 | 4.2 | 8.4 | 0.7 |
| −1 2 1 | 3.1488 | 28.32 | 2 | 53.5 | 6.4 | 8.2 | 0.7 |
| −1 1 2 | 3.1209 | 28.58 | 2 | 54.5 | 6.5 | 15.9 | 2.5 |
| 1 −2 0 | 3.1081 | 28.70 | 2 | 54.4 | 6.4 | 11.5 | 1.3 |
| 0 3 1 | 3.0977 | 28.80 | 2 | 45.8 | 4.5 | 13.8 | 1.8 |
| 1 2 3 | 3.0737 | 29.03 | 2 | 92.8 | 18.2 | 2.6 | 0.1 |
| 1 3 2 | 3.0577 | 29.18 | 2 | 81.7 | 14.0 | 14.0 | 1.9 |
| 1 1 3 | 3.0497 | 29.26 | 2 | 45.4 | 4.3 | 7.4 | 0.5 |
| 0 3 2 | 3.0233 | 29.52 | 2 | 51.3 | 5.4 | 7.8 | 0.6 |
| 0 2 3 | 3.0173 | 29.58 | 2 | 39.7 | 3.2 | 3.3 | 0.1 |
| 1 3 1 | 3.0164 | 29.59 | 2 | 57.6 | 6.7 | 20.0 | 3.7 |
| 1 −1 2 | 2.8843 | 30.98 | 2 | 45.9 | 3.9 | 11.1 | 1.0 |
| 2 1 1 | 2.8755 | 31.08 | 2 | 73.3 | 9.8 | 7.0 | 0.4 |
| −1 2 2 | 2.8091 | 31.83 | 2 | 104.8 | 19.1 | 16.2 | 2.1 |
| 0 3 0 | 2.8001 | 31.94 | 2 | 87.6 | 13.2 | 11.8 | 1.1 |
| 0 0 3 | 2.7915 | 32.04 | 2 | 97.4 | 16.3 | 5.2 | 0.2 |
| 2 0 1 | 2.7472 | 32.57 | 2 | 63.4 | 6.7 | 11.2 | 1.0 |
| 2 0 0 | 2.7264 | 32.82 | 2 | 49.9 | 4.0 | 5.9 | 0.3 |
| 1 −2 1 | 2.7248 | 32.84 | 2 | 144.5 | 33.9 | 12.2 | 1.1 |
| 2 1 0 | 2.7166 | 32.94 | 2 | 74.7 | 9.0 | 3.3 | 0.1 |
| 1 0 3 | 2.6965 | 33.20 | 2 | 61.9 | 6.1 | 11.8 | 1.0 |
| 2 2 1 | 2.6945 | 33.22 | 2 | 47.8 | 3.6 | 5.0 | 0.2 |
| 2 2 2 | 2.6806 | 33.40 | 2 | 142.0 | 31.6 | 12.0 | 1.1 |
| 1 1 −2 | 2.6766 | 33.45 | 2 | 161.3 | 40.6 | 12.5 | 1.1 |
| 1 3 0 | 2.6595 | 33.67 | 2 | 59.7 | 5.5 | 26.6 | 5.1 |
| 0 3 3 | 2.6434 | 33.88 | 2 | 163.4 | 40.5 | 11.1 | 0.9 |
| 2 0 2 | 2.5080 | 35.77 | 2 | 79.7 | 8.6 | 12.4 | 1.0 |
| 2 −1 0 | 2.4853 | 36.11 | 2 | 78.7 | 8.2 | 10.0 | 0.6 |
| 0 2 −2 | 2.4706 | 36.33 | 2 | 86.8 | 9.8 | 18.0 | 2.0 |
| 2 2 0 | 2.4632 | 36.45 | 2 | 72.9 | 6.9 | 8.7 | 0.5 |
| −1 3 1 | 2.4560 | 36.56 | 2 | 75.8 | 7.4 | 10.1 | 0.6 |
| 2 2 3 | 2.4317 | 36.94 | 2 | 63.6 | 5.1 | 1.1 | 0.0 |
| −1 1 3 | 2.4284 | 36.99 | 2 | 88.3 | 9.8 | 10.7 | 0.7 |
| 2 3 2 | 2.4128 | 37.24 | 2 | 64.3 | 5.1 | 12.7 | 1.0 |
| 2 1 3 | 2.3743 | 37.86 | 2 | 58.7 | 4.1 | 16.2 | 1.5 |
| −2 1 1 | 2.3576 | 38.14 | 2 | 258.4 | 78.1 | 131.9 | 100.0 |
| 1 −3 0 | 2.3507 | 38.26 | 2 | 86.2 | 8.6 | 14.0 | 1.1 |
| 2 3 1 | 2.3385 | 38.46 | 2 | 53.4 | 3.3 | 20.2 | 2.3 |
| 0 4 2 | 2.3341 | 38.54 | 2 | 62.1 | 4.4 | 21.4 | 2.6 |
| 0 2 4 | 2.3275 | 38.65 | 2 | 72.9 | 6.0 | 10.4 | 0.6 |
| 1 0 −3 | 2.3163 | 38.85 | 2 | 58.0 | 3.8 | 2.8 | 0.0 |
| 1 1 4 | 2.3146 | 38.88 | 2 | 277.8 | 86.6 | 133.6 | 99.1 |
| 1 4 1 | 2.2943 | 39.24 | 2 | 277.4 | 84.6 | 120.6 | 79.4 |
| 1 −2 2 | 2.2682 | 39.71 | 2 | 71.8 | 5.5 | 9.1 | 0.4 |
| 1 −1 3 | 2.2594 | 39.87 | 2 | 60.0 | 3.8 | 10.5 | 0.6 |
| 1 2 −2 | 2.2330 | 40.36 | 2 | 55.3 | 3.2 | 14.5 | 1.1 |
| 1 3 −1 | 2.2285 | 40.44 | 2 | 71.9 | 5.3 | 19.9 | 2.1 |
| 2 −1 2 | 2.1749 | 41.49 | 2 | 70.2 | 4.8 | 14.3 | 1.0 |
| 2 2 −1 | 2.1300 | 42.40 | 2 | 63.5 | 3.7 | 18.0 | 1.5 |
| −2 2 1 | 2.1172 | 42.67 | 2 | 48.3 | 2.1 | 27.0 | 3.4 |
| 2 0 −2 | 2.1122 | 42.78 | 2 | 65.5 | 3.9 | 10.1 | 0.5 |
| 0 4 0 | 2.1001 | 43.04 | 2 | 58.6 | 3.1 | 24.1 | 2.7 |
| 1 4 4 | 2.0893 | 43.27 | 2 | 60.0 | 3.2 | 30.2 | 4.2 |
| 1 0 4 | 2.0888 | 43.28 | 2 | 65.1 | 3.7 | 17.4 | 1.4 |
| 2 4 2 | 2.0729 | 43.63 | 2 | 61.6 | 3.3 | 20.9 | 2.0 |
| 1 4 0 | 2.0673 | 43.75 | 2 | 57.4 | 2.8 | 30.7 | 4.2 |
| 2 1 4 | 2.0065 | 45.15 | 2 | 83.6 | 5.6 | 21.0 | 1.9 |
| 0 4 4 | 1.9825 | 45.73 | 2 | 69.5 | 3.8 | 18.3 | 1.4 |
| 2 4 1 | 1.9751 | 45.91 | 2 | 87.1 | 5.9 | 39.3 | 6.4 |
| −2 2 2 | 1.9722 | 45.98 | 2 | 110.8 | 9.5 | 25.9 | 2.8 |
| 1 3 5 | 1.9274 | 47.11 | 2 | 88.6 | 5.7 | 12.6 | 0.6 |
| 1 5 2 | 1.9231 | 47.22 | 2 | 65.7 | 3.1 | 28.7 | 3.3 |
| 1 5 3 | 1.9213 | 47.27 | 2 | 90.3 | 5.9 | 7.0 | 0.2 |
| 3 2 2 | 1.8972 | 47.91 | 2 | 71.6 | 3.6 | 13.3 | 0.7 |
| 0 5 2 | 1.8698 | 48.66 | 2 | 46.5 | 1.5 | 31.2 | 3.6 |
| 1 −4 0 | 1.8674 | 48.72 | 2 | 32.5 | 0.7 | 36.2 | 4.9 |
| 0 4 −1 | 1.8534 | 49.12 | 2 | 78.0 | 4.0 | 3.6 | 0.0 |
| −1 3 4 | 1.8527 | 49.14 | 2 | 70.8 | 3.3 | 12.7 | 0.6 |
| 0 1 −4 | 1.8492 | 49.23 | 2 | 84.0 | 4.6 | 2.9 | 0.0 |
| 3 0 1 | 1.8490 | 49.24 | 2 | 95.6 | 6.0 | 17.0 | 1.1 |
| −2 3 1 | 1.8423 | 49.43 | 2 | 108.4 | 7.7 | 33.3 | 4.1 |
| 1 −3 2 | 1.8353 | 49.63 | 2 | 27.0 | 0.5 | 40.9 | 6.1 |
| 3 1 0 | 1.8347 | 49.65 | 2 | 113.6 | 8.3 | 33.1 | 4.0 |
| 2 0 4 | 1.8333 | 49.69 | 2 | 103.1 | 6.9 | 42.6 | 6.6 |
| 1 −1 4 | 1.8255 | 49.92 | 2 | 73.3 | 3.4 | 28.7 | 3.0 |
| −2 1 3 | 1.8212 | 50.04 | 2 | 83.7 | 4.4 | 16.8 | 1.0 |
| 1 2 −3 | 1.8106 | 50.36 | 2 | 42.9 | 1.2 | 46.8 | 7.7 |
| 0 5 1 | 1.8080 | 50.43 | 2 | 110.5 | 7.6 | 29.7 | 3.1 |
| 0 1 5 | 1.8019 | 50.62 | 2 | 119.7 | 8.9 | 37.9 | 5.0 |
| 2 4 0 | 1.8005 | 50.66 | 2 | 108.5 | 7.3 | 33.2 | 3.9 |
| 2 3 5 | 1.7973 | 50.76 | 2 | 85.1 | 4.5 | 33.7 | 4.0 |
| 3 3 3 | 1.7871 | 51.07 | 2 | 36.8 | 0.8 | 34.1 | 4.0 |
| 2 2 5 | 1.7830 | 51.19 | 2 | 91.1 | 5.0 | 35.3 | 4.3 |
| −2 3 2 | 1.7786 | 51.33 | 2 | 75.5 | 3.4 | 26.5 | 2.4 |
| −2 2 3 | 1.7688 | 51.63 | 2 | 105.1 | 6.5 | 46.2 | 7.3 |
| 3 2 0 | 1.7684 | 51.65 | 2 | 51.7 | 1.6 | 32.0 | 3.5 |
| 2 5 2 | 1.7623 | 51.84 | 2 | 95.7 | 5.4 | 29.0 | 2.8 |
| 0 5 4 | 1.7359 | 52.69 | 2 | 54.3 | 1.7 | 37.8 | 4.7 |
| 3 −1 1 | 1.7175 | 53.30 | 2 | 85.6 | 4.0 | 37.1 | 4.4 |
| 1 0 5 | 1.6918 | 54.17 | 2 | 79.7 | 3.4 | 28.7 | 2.6 |
| 1 5 0 | 1.6785 | 54.63 | 2 | 93.6 | 4.6 | 28.7 | 2.6 |
| 3 4 3 | 1.6785 | 54.64 | 2 | 82.4 | 3.5 | 14.2 | 0.6 |
| 3 0 3 | 1.6720 | 54.87 | 2 | 178.2 | 16.4 | 113.0 | 39.3 |
| −3 1 1 | 1.6602 | 55.29 | 2 | 84.5 | 3.6 | 17.1 | 0.9 |
| 0 3 −3 | 1.6471 | 55.77 | 2 | 205.4 | 21.0 | 101.8 | 31.1 |
| −1 5 2 | 1.6463 | 55.79 | 2 | 188.7 | 17.7 | 100.2 | 30.1 |
| 3 −1 2 | 1.6443 | 55.87 | 2 | 111.7 | 6.2 | 26.3 | 2.1 |
| 3 3 0 | 1.6421 | 55.95 | 2 | 184.6 | 16.8 | 105.1 | 33.0 |
| −1 2 5 | 1.6321 | 56.32 | 2 | 210.9 | 21.6 | 115.8 | 39.6 |
| −1 5 1 | 1.6208 | 56.75 | 2 | 82.0 | 3.2 | 24.7 | 1.8 |
| 3 2 −1 | 1.6147 | 56.98 | 2 | 107.7 | 5.5 | 37.2 | 4.0 |
| 2 5 5 | 1.6124 | 57.08 | 2 | 204.4 | 19.7 | 107.8 | 33.6 |
| 1 6 2 | 1.5919 | 57.88 | 2 | 91.4 | 3.8 | 30.2 | 2.6 |
| 1 −2 4 | 1.5825 | 58.26 | 2 | 84.1 | 3.2 | 17.8 | 0.9 |
| 1 4 −2 | 1.5665 | 58.91 | 2 | 95.1 | 4.0 | 14.4 | 0.6 |
| 0 6 3 | 1.5561 | 59.34 | 2 | 100.4 | 4.4 | 27.3 | 2.0 |
| 2 −4 0 | 1.5541 | 59.43 | 2 | 88.2 | 3.3 | 27.9 | 2.1 |
| 0 3 6 | 1.5517 | 59.53 | 2 | 100.1 | 4.3 | 28.9 | 2.3 |
| 3 0 4 | 1.5195 | 60.92 | 2 | 86.7 | 3.1 | 15.9 | 0.7 |
| 3 5 5 | 1.4447 | 64.44 | 2 | 96.7 | 3.4 | 44.3 | 4.7 |
| 2 −1 5 | 1.4148 | 65.97 | 2 | 96.4 | 3.2 | 2.5 | 0.0 |
| 4 3 3 | 1.4081 | 66.33 | 2 | 97.5 | 3.2 | 35.1 | 2.8 |
| 0 3 −4 | 1.4058 | 66.45 | 2 | 64.3 | 1.4 | 38.6 | 3.4 |
| −1 6 2 | 1.4053 | 66.48 | 2 | 37.3 | 0.5 | 38.4 | 3.4 |
| 0 6 0 | 1.4000 | 66.76 | 2 | 119.9 | 4.8 | 8.7 | 0.2 |
| −1 6 3 | 1.3994 | 66.80 | 2 | 97.2 | 3.1 | 35.2 | 2.8 |
| 3 3 6 | 1.3975 | 66.90 | 2 | 99.1 | 3.3 | 2.3 | 0.0 |
| 0 0 6 | 1.3958 | 66.99 | 2 | 119.5 | 4.7 | 3.5 | 0.0 |
| 2 5 −1 | 1.3921 | 67.19 | 2 | 126.7 | 5.3 | 9.3 | 0.2 |
| 1 6 6 | 1.3899 | 67.31 | 2 | 51.7 | 0.9 | 38.5 | 3.4 |
| 3 6 3 | 1.3820 | 67.75 | 2 | 118.3 | 4.5 | 14.4 | 0.5 |
| 1 4 7 | 1.3803 | 67.84 | 2 | 118.9 | 4.6 | 2.6 | 0.0 |
| 1 7 4 | 1.3780 | 67.97 | 2 | 132.7 | 5.7 | 13.4 | 0.4 |
| 2 −4 2 | 1.3624 | 68.86 | 2 | 133.2 | 5.5 | 86.1 | 16.3 |
| 4 2 4 | 1.3613 | 68.92 | 2 | 102.2 | 3.3 | 40.1 | 3.5 |
| 1 −4 3 | 1.3596 | 69.02 | 2 | 96.5 | 2.9 | 45.1 | 4.5 |
| 1 3 −4 | 1.3454 | 69.85 | 2 | 112.7 | 3.9 | 43.9 | 4.2 |

### Limits

As a test, six supercells were drawn from the harmonic phonons' own distribution of displacements, with zero-point motion. This is the rms force that the harmonic constants miss in them, as a share of the whole, at the first of 100, 300 and 600 K where it passes 40%. A large share need not shift an element's mean frequency much.

| T (K) | All atoms of F2 | O | Na | V | Sb | Ta |
| --- | --- | --- | --- | --- | --- | --- |
| 600 | 34% | 37% | 42% | 22% | 21% | 21% |

Texture, absorption, anomalous scattering and diffuse scattering are left out. Each ordering is periodic, so lines that come only from its order would be weaker, broader or absent in a disordered sample. For Na in F2 42% of the rms force isn't harmonic at 600 K, so that element's motion is rough from there. No separate long-range electric term is added to the phonons, so the splitting of longitudinal from transverse optical modes is missing at Γ and rough near it.

## Local structure and the atoms' vibrations of polymorph F2

The phonons here are calculated in the learned interatomic potential that was used for the structure search.

Total scattering and X-ray absorption fine structure see distances between atoms, blurred by vibration. Neighbours tend to move together, so the blur is less than their separate motions would give. For two atoms joined by the unit vector d, the mean square relative displacement is σ² = d·U₁·d + d·U₂·d − 2⟨(d·u₁)(d·u₂)⟩, where U is an atom's own mean square displacement and the last term is summed over all the phonons with their phases.

Polymorph F2's values are those of ordering F2-1 (P1, 33 atoms) alone. It stands for 100% of the weight at 300 K, which is its own and that of any other orderings that weren't calculated and are assigned to it. It is periodic, so disorder among the sites isn't included.

### Polymorph F2

The phonons are the learned potential's, from a supercell of 396 atoms and a mesh of 10×6×6 wave vectors. Distances are those of its static structure, with no thermal expansion.

#### Near contacts

Each row is a set of contacts that symmetry makes equal, in the first shell of its two elements. Two elements are listed if their shortest distance is within 1.25 times the larger of their nearest-neighbour distances. A shell ends at the widest gap in their distances that begins within 1.35 times the shortest. σ² is in Å². The last column is the share of the two atoms' separate motion at 300 K that their moving together removes.

| Pair | Length (Å) | In the primitive cell | σ² at 20 K | σ² at 100 K | σ² at 200 K | σ² at 300 K | σ² at 450 K | σ² at 600 K | Correlation |
| --- | --- | --- | --- | --- | --- | --- | --- | --- | --- |
| Na–O | 2.225 | 1 | 0.0050 | 0.0053 | 0.0067 | 0.0086 | 0.0119 | 0.0153 | 50% |
| Na–O | 2.239 | 1 | 0.0051 | 0.0054 | 0.0066 | 0.0085 | 0.0116 | 0.0149 | 57% |
| Na–O | 2.241 | 1 | 0.0051 | 0.0053 | 0.0065 | 0.0082 | 0.0112 | 0.0144 | 58% |
| Na–O | 2.243 | 1 | 0.0048 | 0.0050 | 0.0060 | 0.0075 | 0.0102 | 0.0130 | 51% |
| Na–O | 2.245 | 1 | 0.0049 | 0.0051 | 0.0060 | 0.0075 | 0.0102 | 0.0130 | 51% |
| Na–O | 2.251 | 1 | 0.0050 | 0.0052 | 0.0062 | 0.0078 | 0.0105 | 0.0135 | 51% |
| Na–O | 2.254 | 1 | 0.0051 | 0.0053 | 0.0063 | 0.0080 | 0.0109 | 0.0140 | 52% |
| Na–O | 2.255 | 1 | 0.0052 | 0.0055 | 0.0068 | 0.0086 | 0.0118 | 0.0152 | 52% |
| Na–O | 2.260 | 1 | 0.0052 | 0.0055 | 0.0067 | 0.0086 | 0.0117 | 0.0151 | 53% |
| Na–O | 2.260 | 1 | 0.0052 | 0.0054 | 0.0067 | 0.0085 | 0.0116 | 0.0149 | 51% |
| Na–O | 2.261 | 1 | 0.0051 | 0.0056 | 0.0072 | 0.0093 | 0.0129 | 0.0166 | 42% |
| Na–O | 2.262 | 1 | 0.0052 | 0.0056 | 0.0071 | 0.0093 | 0.0128 | 0.0165 | 43% |
| Na–O | 2.265 | 1 | 0.0054 | 0.0056 | 0.0068 | 0.0087 | 0.0120 | 0.0154 | 53% |
| Na–O | 2.272 | 1 | 0.0052 | 0.0054 | 0.0065 | 0.0083 | 0.0113 | 0.0146 | 49% |
| Na–O | 2.276 | 1 | 0.0055 | 0.0058 | 0.0073 | 0.0094 | 0.0130 | 0.0168 | 53% |
| Na–O | 2.279 | 1 | 0.0055 | 0.0058 | 0.0073 | 0.0094 | 0.0130 | 0.0168 | 51% |
| Na–O | 2.292 | 1 | 0.0057 | 0.0060 | 0.0075 | 0.0097 | 0.0135 | 0.0175 | 50% |
| Na–O | 2.292 | 1 | 0.0056 | 0.0059 | 0.0075 | 0.0096 | 0.0134 | 0.0173 | 48% |
| Na–O | 2.293 | 1 | 0.0052 | 0.0054 | 0.0066 | 0.0084 | 0.0115 | 0.0148 | 45% |
| Na–O | 2.293 | 1 | 0.0053 | 0.0058 | 0.0077 | 0.0101 | 0.0140 | 0.0182 | 40% |
| Na–O | 2.295 | 1 | 0.0058 | 0.0062 | 0.0080 | 0.0105 | 0.0147 | 0.0190 | 50% |
| Na–O | 2.299 | 1 | 0.0053 | 0.0056 | 0.0069 | 0.0088 | 0.0121 | 0.0156 | 45% |
| Na–O | 2.300 | 1 | 0.0052 | 0.0055 | 0.0068 | 0.0086 | 0.0118 | 0.0152 | 45% |
| Na–O | 2.305 | 1 | 0.0055 | 0.0058 | 0.0072 | 0.0093 | 0.0128 | 0.0165 | 46% |
| Na–O | 2.305 | 1 | 0.0055 | 0.0061 | 0.0081 | 0.0107 | 0.0149 | 0.0193 | 37% |
| Na–O | 2.307 | 1 | 0.0057 | 0.0060 | 0.0076 | 0.0098 | 0.0136 | 0.0176 | 45% |
| Na–O | 2.308 | 1 | 0.0053 | 0.0056 | 0.0069 | 0.0089 | 0.0122 | 0.0157 | 44% |
| Na–O | 2.308 | 1 | 0.0054 | 0.0057 | 0.0070 | 0.0090 | 0.0124 | 0.0160 | 44% |
| Na–O | 2.312 | 1 | 0.0054 | 0.0057 | 0.0070 | 0.0090 | 0.0124 | 0.0160 | 44% |
| Na–O | 2.312 | 1 | 0.0058 | 0.0061 | 0.0079 | 0.0102 | 0.0142 | 0.0184 | 45% |
| Na–O | 2.313 | 1 | 0.0059 | 0.0063 | 0.0080 | 0.0105 | 0.0146 | 0.0190 | 47% |
| Na–O | 2.315 | 1 | 0.0053 | 0.0056 | 0.0069 | 0.0089 | 0.0122 | 0.0157 | 43% |
| Na–O | 2.328 | 1 | 0.0058 | 0.0062 | 0.0079 | 0.0102 | 0.0142 | 0.0184 | 43% |
| Na–O | 2.329 | 1 | 0.0059 | 0.0066 | 0.0089 | 0.0119 | 0.0167 | 0.0218 | 34% |
| Na–O | 2.330 | 1 | 0.0056 | 0.0063 | 0.0085 | 0.0112 | 0.0158 | 0.0205 | 37% |
| Na–O | 2.344 | 1 | 0.0062 | 0.0067 | 0.0088 | 0.0116 | 0.0163 | 0.0212 | 43% |
| Na–O | 2.345 | 1 | 0.0061 | 0.0065 | 0.0084 | 0.0111 | 0.0155 | 0.0202 | 41% |
| Na–O | 2.349 | 1 | 0.0067 | 0.0076 | 0.0105 | 0.0142 | 0.0202 | 0.0263 | 44% |
| Na–O | 2.349 | 1 | 0.0068 | 0.0074 | 0.0099 | 0.0132 | 0.0187 | 0.0244 | 45% |
| Na–O | 2.355 | 1 | 0.0058 | 0.0063 | 0.0080 | 0.0105 | 0.0146 | 0.0189 | 39% |
| Na–O | 2.355 | 1 | 0.0060 | 0.0064 | 0.0082 | 0.0108 | 0.0150 | 0.0195 | 40% |
| Na–O | 2.356 | 1 | 0.0067 | 0.0075 | 0.0103 | 0.0139 | 0.0197 | 0.0258 | 42% |
| Na–O | 2.360 | 1 | 0.0069 | 0.0075 | 0.0102 | 0.0137 | 0.0195 | 0.0254 | 49% |
| Na–O | 2.362 | 1 | 0.0067 | 0.0073 | 0.0099 | 0.0132 | 0.0187 | 0.0244 | 43% |
| Na–O | 2.364 | 1 | 0.0069 | 0.0078 | 0.0108 | 0.0146 | 0.0208 | 0.0272 | 40% |
| Na–O | 2.365 | 1 | 0.0058 | 0.0062 | 0.0080 | 0.0104 | 0.0146 | 0.0189 | 36% |
| Na–O | 2.370 | 1 | 0.0063 | 0.0071 | 0.0098 | 0.0131 | 0.0186 | 0.0243 | 39% |
| Na–O | 2.378 | 1 | 0.0062 | 0.0067 | 0.0088 | 0.0115 | 0.0162 | 0.0210 | 35% |
| Na–O | 2.381 | 1 | 0.0070 | 0.0078 | 0.0108 | 0.0147 | 0.0209 | 0.0273 | 38% |
| Na–O | 2.384 | 1 | 0.0061 | 0.0071 | 0.0100 | 0.0136 | 0.0193 | 0.0252 | 30% |
| Na–O | 2.385 | 1 | 0.0069 | 0.0076 | 0.0104 | 0.0140 | 0.0198 | 0.0259 | 37% |
| Na–O | 2.386 | 1 | 0.0063 | 0.0071 | 0.0099 | 0.0133 | 0.0189 | 0.0247 | 37% |
| Na–O | 2.388 | 1 | 0.0066 | 0.0081 | 0.0124 | 0.0172 | 0.0247 | 0.0324 | 27% |
| Na–O | 2.391 | 1 | 0.0069 | 0.0079 | 0.0114 | 0.0155 | 0.0222 | 0.0290 | 40% |
| Na–O | 2.400 | 1 | 0.0070 | 0.0078 | 0.0107 | 0.0144 | 0.0205 | 0.0268 | 38% |
| Na–O | 2.405 | 1 | 0.0065 | 0.0072 | 0.0097 | 0.0129 | 0.0182 | 0.0238 | 35% |
| Na–O | 2.427 | 1 | 0.0074 | 0.0083 | 0.0116 | 0.0157 | 0.0224 | 0.0294 | 34% |
| Na–O | 2.430 | 1 | 0.0062 | 0.0073 | 0.0106 | 0.0145 | 0.0207 | 0.0270 | 24% |
| Na–O | 2.434 | 1 | 0.0071 | 0.0079 | 0.0109 | 0.0147 | 0.0210 | 0.0274 | 29% |
| Na–O | 2.434 | 1 | 0.0083 | 0.0100 | 0.0148 | 0.0206 | 0.0297 | 0.0391 | 48% |
| Na–O | 2.458 | 1 | 0.0070 | 0.0081 | 0.0116 | 0.0158 | 0.0226 | 0.0296 | 27% |
| Na–O | 2.500 | 1 | 0.0079 | 0.0093 | 0.0135 | 0.0187 | 0.0269 | 0.0353 | 23% |
| Na–O | 2.504 | 1 | 0.0083 | 0.0096 | 0.0141 | 0.0194 | 0.0280 | 0.0368 | 23% |
| Na–O | 2.508 | 1 | 0.0078 | 0.0089 | 0.0128 | 0.0176 | 0.0252 | 0.0331 | 25% |
| Na–O | 2.511 | 1 | 0.0099 | 0.0126 | 0.0198 | 0.0280 | 0.0408 | 0.0539 | 16% |
| Na–O | 2.576 | 1 | 0.0091 | 0.0112 | 0.0172 | 0.0241 | 0.0350 | 0.0461 | 7% |
| Na–O | 2.596 | 1 | 0.0093 | 0.0125 | 0.0197 | 0.0280 | 0.0408 | 0.0539 | 15% |
| Na–O | 2.642 | 1 | 0.0082 | 0.0114 | 0.0186 | 0.0265 | 0.0386 | 0.0510 | 1% |
| Na–O | 2.668 | 1 | 0.0123 | 0.0189 | 0.0323 | 0.0467 | 0.0689 | 0.0913 | 3% |
| Na–O | 2.700 | 1 | 0.0080 | 0.0108 | 0.0172 | 0.0243 | 0.0353 | 0.0466 | −2% |
| Na–O | 2.735 | 1 | 0.0101 | 0.0134 | 0.0216 | 0.0307 | 0.0449 | 0.0594 | −1% |
| Na–O | 2.800 | 1 | 0.0136 | 0.0225 | 0.0393 | 0.0573 | 0.0848 | 0.1125 | −8% |
| Na–O | 2.866 | 1 | 0.0086 | 0.0123 | 0.0200 | 0.0285 | 0.0417 | 0.0550 | −8% |
| Na–O | 3.002 | 1 | 0.0119 | 0.0217 | 0.0386 | 0.0563 | 0.0833 | 0.1106 | −23% |
| V–O | 1.715 | 1 | 0.0017 | 0.0017 | 0.0018 | 0.0018 | 0.0021 | 0.0024 | 89% |
| V–O | 1.718 | 1 | 0.0017 | 0.0017 | 0.0017 | 0.0018 | 0.0021 | 0.0024 | 91% |
| V–O | 1.720 | 1 | 0.0017 | 0.0017 | 0.0017 | 0.0018 | 0.0021 | 0.0024 | 86% |
| V–O | 1.730 | 1 | 0.0018 | 0.0018 | 0.0018 | 0.0019 | 0.0022 | 0.0025 | 91% |
| Sb–O | 1.996 | 1 | 0.0022 | 0.0022 | 0.0023 | 0.0026 | 0.0032 | 0.0040 | 75% |
| Sb–O | 2.005 | 1 | 0.0022 | 0.0023 | 0.0024 | 0.0027 | 0.0034 | 0.0042 | 74% |
| Sb–O | 2.019 | 1 | 0.0023 | 0.0023 | 0.0025 | 0.0028 | 0.0036 | 0.0044 | 72% |
| Sb–O | 2.036 | 1 | 0.0024 | 0.0024 | 0.0026 | 0.0031 | 0.0039 | 0.0049 | 71% |
| Sb–O | 2.045 | 1 | 0.0025 | 0.0025 | 0.0028 | 0.0032 | 0.0041 | 0.0052 | 69% |
| Sb–O | 2.051 | 1 | 0.0025 | 0.0025 | 0.0028 | 0.0033 | 0.0042 | 0.0053 | 70% |
| Ta–O | 1.858 | 1 | 0.0016 | 0.0016 | 0.0016 | 0.0017 | 0.0020 | 0.0023 | 84% |
| Ta–O | 1.952 | 1 | 0.0020 | 0.0020 | 0.0022 | 0.0025 | 0.0030 | 0.0037 | 80% |
| Ta–O | 1.966 | 1 | 0.0020 | 0.0021 | 0.0022 | 0.0025 | 0.0031 | 0.0038 | 79% |
| Ta–O | 1.966 | 1 | 0.0021 | 0.0021 | 0.0023 | 0.0026 | 0.0032 | 0.0040 | 79% |
| Ta–O | 2.012 | 1 | 0.0023 | 0.0023 | 0.0026 | 0.0030 | 0.0038 | 0.0047 | 75% |

Where a shell is narrow, a measurement sees its thermal σ² and the static variance of its lengths added together. By kind, and split at any gap of over 0.2 Å, these are:

| Pair | Contacts in the primitive cell | Mean length (Å) | Static variance (Å²) | Thermal σ² at 20 K (Å²) | At 300 K | Range of lengths (Å) | Range of σ² at 300 K |
| --- | --- | --- | --- | --- | --- | --- | --- |
| Na–O | 74 | 2.385 | 0.0231 | 0.0066 | 0.0147 | 2.225 to 3.002 | 0.0075 to 0.0573 |
| V–O | 4 | 1.721 | 0.0000 | 0.0017 | 0.0019 | 1.715 to 1.730 | 0.0018 to 0.0019 |
| Sb–O | 6 | 2.025 | 0.0004 | 0.0023 | 0.0030 | 1.996 to 2.051 | 0.0026 to 0.0033 |
| Ta–O | 5 | 1.951 | 0.0026 | 0.0020 | 0.0024 | 1.858 to 2.012 | 0.0017 to 0.0030 |

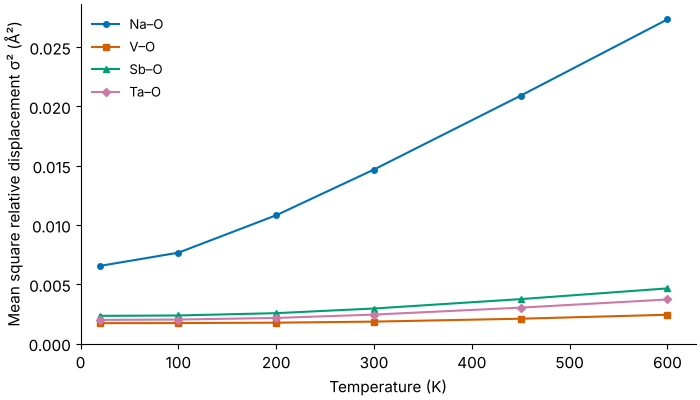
The mean σ² of each kind of near contact in F2. A stiff bond has a small value that rises slowly.

#### Pair distribution

Every pair within 13.5 Å adds a Gaussian of variance σ² at its distance. With ρᵢⱼ(r) the pairs of two elements per Å and per atom, each counted from both of its atoms, ρ the atoms per Å³ and w an element's weight, G(r) = Σ wᵢ·wⱼ·ρᵢⱼ(r)/(⟨w⟩²·r) − 4πr·ρ. Here ρ = 1/13.576. For X-rays w is taken as the atomic number, and for neutrons it is the natural element's scattering length in pymatgen's table. That length is negative for V, whose pairs with the other elements give negative peaks. At 300 K, in 1/Å²:

| r (Å) | X-rays | neutrons |
| --- | --- | --- |
| 1.20 | −1.11 | −1.11 |
| 1.30 | −1.20 | −1.20 |
| 1.40 | −1.30 | −1.30 |
| 1.50 | −1.39 | −1.39 |
| 1.60 | −1.45 | −1.48 |
| 1.70 | −0.31 | −1.69 |
| 1.80 | −0.99 | −1.46 |
| 1.90 | 0.48 | −0.51 |
| 2.00 | 3.51 | 1.35 |
| 2.10 | −0.01 | −0.17 |
| 2.20 | −0.17 | 1.46 |
| 2.30 | 0.75 | 3.32 |
| 2.40 | −0.04 | 1.91 |
| 2.50 | −1.22 | −0.24 |
| 2.60 | −1.82 | −1.18 |
| 2.70 | −1.75 | −0.45 |
| 2.80 | −1.30 | 0.98 |
| 2.90 | −0.78 | 0.82 |
| 3.00 | 0.41 | −0.16 |
| 3.10 | 2.60 | −0.29 |
| 3.20 | 4.21 | 0.03 |
| 3.30 | 2.10 | −0.21 |
| 3.40 | −0.40 | −0.08 |
| 3.50 | −0.82 | 0.65 |
| 3.60 | −0.78 | 0.78 |
| 3.70 | −0.83 | 0.30 |
| 3.80 | −1.17 | −0.20 |
| 3.90 | −1.70 | −0.62 |
| 4.00 | −1.74 | −0.74 |
| 4.10 | −1.33 | −0.91 |
| 4.20 | −0.75 | −1.25 |
| 4.30 | −0.24 | −1.33 |
| 4.40 | −0.83 | −1.47 |
| 4.50 | −1.55 | −1.36 |
| 4.60 | −1.74 | −0.91 |
| 4.70 | −1.63 | −0.40 |
| 4.80 | −1.36 | 0.07 |
| 4.90 | −1.27 | 0.00 |
| 5.00 | −0.85 | 0.00 |
| 5.10 | 0.50 | 1.03 |
| 5.20 | 1.46 | 1.91 |
| 5.30 | 1.33 | 1.77 |
| 5.40 | 1.58 | 1.87 |
| 5.50 | 3.35 | 2.54 |
| 5.60 | 5.90 | 3.15 |
| 5.70 | 6.17 | 2.87 |
| 5.80 | 3.77 | 1.28 |
| 5.90 | 0.48 | −0.73 |
| 6.00 | −1.91 | −2.22 |
| 6.10 | −3.01 | −2.96 |
| 6.20 | −3.06 | −2.93 |
| 6.30 | −2.38 | −2.39 |
| 6.40 | −1.51 | −2.02 |
| 6.50 | −1.47 | −2.00 |
| 6.60 | −0.98 | −1.73 |
| 6.70 | −0.23 | −0.95 |
| 6.80 | 0.33 | 0.17 |
| 6.90 | 0.73 | 1.20 |
| 7.00 | 0.81 | 1.79 |
| 7.10 | 0.61 | 1.71 |
| 7.20 | 0.37 | 1.32 |
| 7.30 | 0.93 | 1.28 |
| 7.40 | 1.45 | 1.42 |
| 7.50 | 1.17 | 1.27 |
| 7.60 | 0.50 | 0.97 |
| 7.70 | −0.20 | 0.56 |
| 7.80 | −1.14 | −0.18 |
| 7.90 | −2.32 | −1.18 |
| 8.00 | −2.92 | −1.76 |

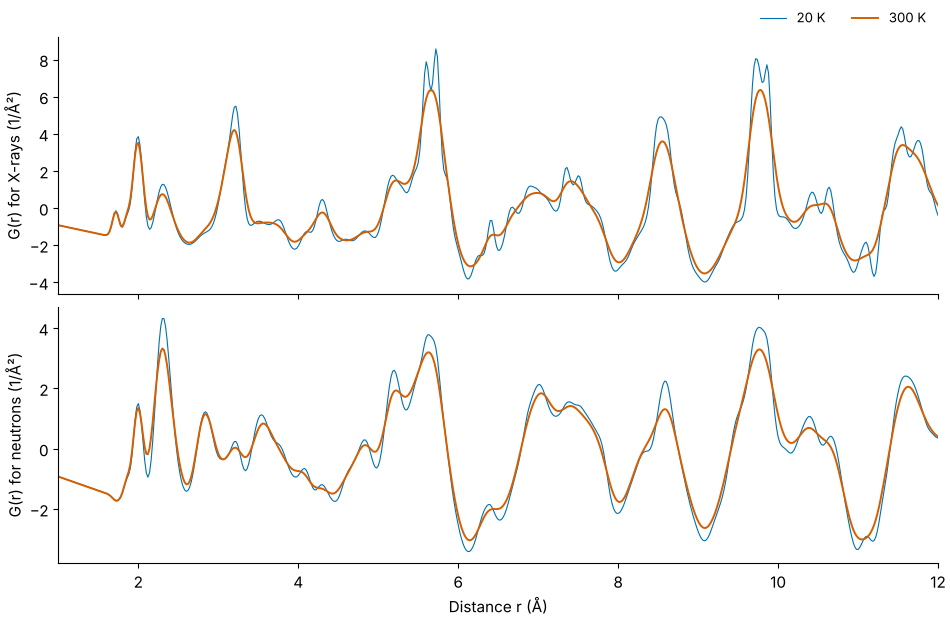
The reduced pair distribution function of F2 at 20 and 300 K, weighted for X-rays and for neutrons. The peaks' widths come from harmonic vibration alone, with no instrument's blur.

#### Kinetic energies and isotopes

An atom's kinetic energy K is half of its share of every mode's energy, and its mean force constant is its mass times its mean square angular frequency. K exceeds the classical 3kT/2 by an amount that, when hot, goes as the force constant over the mass, so among one element's sites the stiffest draws the heavy isotopes most. Modes too soft to count elsewhere are given their classical energy here. For a nominal isotope one unit heavier than the element's mean mass m, whether or not it has one, ln β = (K/kT − 3/2)/(m + 1), to first order in the mass. For the first site below at 300 K that is (51.476/25.852 − 1.5)/(16.00 + 1) = 28.89×10⁻³. Between two phases at equilibrium the difference of their 1000 ln β is the vibrational part of the fractionation, per thousand. In the heaviest elements the nucleus's size matters more.

| Element | Atoms | Nearest neighbour (Å) | K at 20 K (meV) | K at 300 K | K at 600 K | Force constant (N/m) | 1000 ln β at 300 K | At 600 K |
| --- | --- | --- | --- | --- | --- | --- | --- | --- |
| O | 1 | 1.966 | 37.029 | 51.476 | 84.391 | 178 | 28.89 | 7.78 |
| O | 1 | 2.012 | 36.149 | 50.565 | 83.840 | 163 | 26.82 | 7.15 |
| O | 1 | 1.858 | 41.548 | 54.721 | 86.373 | 233 | 36.28 | 10.03 |
| O | 1 | 2.036 | 38.006 | 51.328 | 84.218 | 173 | 28.56 | 7.58 |
| O | 1 | 2.019 | 37.964 | 51.438 | 84.296 | 175 | 28.81 | 7.67 |
| O | 1 | 1.952 | 37.966 | 52.191 | 84.801 | 189 | 30.52 | 8.24 |
| O | 1 | 1.730 | 36.363 | 52.844 | 85.448 | 210 | 32.01 | 8.98 |
| O | 1 | 1.718 | 35.298 | 52.706 | 85.428 | 210 | 31.69 | 8.96 |
| O | 1 | 1.720 | 39.328 | 54.196 | 86.207 | 230 | 35.08 | 9.84 |
| O | 1 | 2.045 | 37.610 | 50.968 | 84.005 | 167 | 27.74 | 7.34 |
| O | 1 | 2.051 | 37.542 | 51.037 | 84.056 | 168 | 27.90 | 7.40 |
| O | 1 | 2.005 | 40.044 | 52.578 | 84.916 | 191 | 31.40 | 8.37 |
| O | 1 | 1.996 | 39.006 | 52.165 | 84.712 | 186 | 30.46 | 8.14 |
| O | 1 | 1.715 | 37.798 | 53.467 | 85.812 | 220 | 33.43 | 9.39 |
| O | 1 | 1.966 | 38.297 | 51.945 | 84.623 | 184 | 29.96 | 8.04 |
| Na | 1 | 2.260 | 20.675 | 42.779 | 79.603 | 75 | 6.45 | 1.65 |
| Na | 1 | 2.254 | 21.407 | 43.014 | 79.725 | 80 | 6.83 | 1.75 |
| Na | 1 | 2.255 | 20.886 | 42.887 | 79.660 | 77 | 6.62 | 1.70 |
| Na | 1 | 2.293 | 22.974 | 43.549 | 80.001 | 90 | 7.69 | 1.97 |
| Na | 1 | 2.260 | 21.416 | 42.945 | 79.687 | 78 | 6.72 | 1.72 |
| Na | 1 | 2.243 | 20.615 | 42.781 | 79.606 | 75 | 6.45 | 1.65 |
| Na | 1 | 2.261 | 19.371 | 42.189 | 79.294 | 64 | 5.50 | 1.40 |
| Na | 1 | 2.276 | 18.688 | 42.051 | 79.225 | 61 | 5.28 | 1.35 |
| Na | 1 | 2.245 | 21.147 | 42.921 | 79.677 | 78 | 6.68 | 1.71 |
| Na | 1 | 2.251 | 20.112 | 42.610 | 79.517 | 72 | 6.18 | 1.58 |
| Na | 1 | 2.239 | 20.235 | 42.590 | 79.504 | 72 | 6.15 | 1.57 |
| Na | 1 | 2.265 | 19.654 | 42.430 | 79.422 | 69 | 5.89 | 1.50 |
| Na | 1 | 2.225 | 18.607 | 42.020 | 79.209 | 61 | 5.23 | 1.33 |
| Na | 1 | 2.329 | 18.685 | 41.973 | 79.183 | 60 | 5.15 | 1.31 |
| Na | 1 | 2.241 | 18.837 | 42.165 | 79.285 | 64 | 5.46 | 1.39 |
| V | 1 | 1.715 | 38.614 | 55.459 | 87.092 | 814 | 12.42 | 3.55 |
| Sb | 1 | 1.996 | 21.639 | 44.088 | 80.342 | 547 | 1.67 | 0.44 |
| Ta | 1 | 1.858 | 16.947 | 42.858 | 79.734 | 641 | 0.87 | 0.23 |

### Limits

As a test, six supercells were drawn from the harmonic phonons' own distribution of displacements, with zero-point motion. This is the rms force that the harmonic constants miss in them, as a share of the whole, at the first of 100, 300 and 600 K where it passes 40%. A large share need not shift an element's mean frequency much.

| T (K) | All atoms of F2 | O | Na | V | Sb | Ta |
| --- | --- | --- | --- | --- | --- | --- |
| 600 | 34% | 37% | 42% | 22% | 21% | 21% |

The motion is harmonic, so the peaks are symmetric. These values have no error bar of their own. For Na in F2 42% of the rms force isn't harmonic at 600 K, so that element's motion is rough from there. No separate long-range electric term is added to the phonons, so the splitting of longitudinal from transverse optical modes is missing at Γ and rough near it.

## Optical properties of Na15TaVSbO15 in polymorph F2

Values are for ordering F2-1 (P1) alone. It stands for 100% of this polymorph's weight at 300 K, which includes any orderings that have no DFT of their own.

#### Set-up

The cell has 33 atoms, and these vectors in Å, which fix the axes x, y and z and all fractional coordinates: a₁ = (5.7102, 0.0093, -0.0006); a₂ = (2.5512, 9.2986, -0.0059); a₃ = (2.7768, 4.0815, 8.3165). The ground state is that of r²SCAN+rVV10 in VASP, at 600 eV on a 4×3×3 mesh, with 236 valence electrons.

```
       N       E                     dE             d eps       ncg     rms          rms(c)
DAV:   1    -0.295474171635E+03   -0.29547E+03   -0.57400E+00  9834   0.262E+01    0.409E+01
DAV:   2    -0.295402031413E+03    0.72140E-01   -0.27698E+00  9672   0.208E+01    0.253E+01
DAV:   3    -0.297225738425E+03   -0.18237E+01   -0.45093E+00 10095   0.305E+01    0.155E+01
DAV:   4    -0.295000233219E+03    0.22255E+01   -0.14651E+00 10317   0.127E+01    0.299E+00
DAV:   5    -0.294904706484E+03    0.95527E-01   -0.37790E-01 10245   0.444E+00    0.127E+00
DAV:   6    -0.294899453537E+03    0.52529E-02   -0.39816E-02 10278   0.126E+00    0.683E-01
DAV:   7    -0.294896384654E+03    0.30689E-02   -0.98392E-03 10146   0.125E+00    0.306E-01
DAV:   8    -0.294895786376E+03    0.59828E-03   -0.29597E-03 10311   0.505E-01    0.754E-02
DAV:   9    -0.294895801326E+03   -0.14950E-04   -0.36032E-04  9513   0.138E-01    0.283E-02
DAV:  10    -0.294895769486E+03    0.31841E-04   -0.46624E-05  6915   0.772E-02    0.129E-02
DAV:  11    -0.294895752522E+03    0.16963E-04   -0.13914E-05  5031   0.476E-02    0.538E-03
DAV:  12    -0.294895747078E+03    0.54440E-05   -0.12267E-05  4605   0.456E-02
   1 F= -.29489575E+03 E0= -.29489575E+03  d E =-.194913E-16
```

Its density was then held while many empty bands were found on other meshes. ε₂ is the sum of the squared dipoles of all the vertical transitions at each energy, integrated by tetrahedra, and ε₁ follows from it by the Kramers–Kronig relation. This treats electrons and holes as independent, so it has no excitons, no local fields and no transitions that need a phonon. These are the optical run's main settings.

```
ENCUT = 600
NBANDS = 253
ISMEAR = -5
SIGMA = 0.03
METAGGA = R2SCAN
LUSE_VDW = True
BPARAM = 11.95
CPARAM = 0.0093
ICHARG = 11
LOPTICS = True
OMEGAMAX = 120
NEDOS = 12001
CSHIFT = 1e-06
```

#### Convergence

On the 4×2×2 mesh VASP's real part begins with the static tensor:

```
  frequency dependent      REAL DIELECTRIC FUNCTION (independent particle, no local field effects) density-density
     E(ev)        X           Y           Z          XY          YZ          ZX
    0.000000    2.964067    3.069168    3.047064    0.050700    0.003833   -0.012537
```

On the 5×3×3 mesh VASP's real part begins with the static tensor:

```
  frequency dependent      REAL DIELECTRIC FUNCTION (independent particle, no local field effects) density-density
     E(ev)        X           Y           Z          XY          YZ          ZX
    0.000000    2.973071    3.074962    3.054677    0.049303    0.004374   -0.010480
```

| Mesh | Distinct points | Bands | Complete to (eV) | Least direct gap (eV) | ε₁(0) along x | Along y | Along z | Mean |
| --- | --- | --- | --- | --- | --- | --- | --- | --- |
| 4×2×2 | 12 | 264 | 26.47 | 2.439 | 2.964 | 3.069 | 3.047 | 3.027 |
| 5×3×3 | 23 | 270 | 26.93 | 2.439 | 2.973 | 3.075 | 3.055 | 3.034 |

A run is complete up to its top band's lowest level, measured from the valence top. VASP rounds the number of bands up to suit its processors, so two meshes can have unlike numbers. The finer mesh is the one used from here on. As a check, the static limit was also summed directly from the dipoles at the mesh's points, as ε = 1 + (8π e²/V) Σ w r²/ΔE, where r² is the squared dipole as a mean over x, y and z, with e² = 14.400 eV Å, V = 441.53 Å³ and w each point's weight with its spins. That gives 3.033, against 3.034 from VASP. Up to 24 eV, where both runs are complete, this sum is 2.948 on the coarser mesh and 2.945 on the finer. The table shows how this sum and the oscillator strengths build up with the transitions' energy.

| Up to (eV) | ε₁(0) so far | Electrons' worth of strength |
| --- | --- | --- |
| 3 | 1.013 | 0.03 |
| 4 | 1.129 | 0.50 |
| 5 | 1.327 | 1.86 |
| 6 | 1.517 | 3.74 |
| 7 | 1.774 | 7.18 |
| 8 | 2.017 | 11.53 |
| 9 | 2.222 | 16.29 |
| 10 | 2.342 | 19.75 |
| 12 | 2.535 | 27.22 |
| 14 | 2.665 | 34.17 |
| 16 | 2.755 | 40.59 |
| 18 | 2.822 | 46.81 |
| 20 | 2.879 | 53.34 |
| 22 | 2.918 | 58.87 |
| 24 | 2.945 | 63.32 |
| 26 | 2.963 | 67.03 |
| 28 | 2.979 | 70.61 |
| 30 | 2.987 | 72.91 |
| all | 3.033 | 97.73 |

A complete set of bands would give about the cell's 236 electrons, so 138 are missing, all in transitions above 26.93 eV. One electron's strength at the energy ΔE adds (4π e² ħ²/mV)/ΔE² = 3.12 eV²/ΔE² to the static permittivity. So the permittivity here is too low, by at most 138 × 3.12/26.93² = 0.60, and by less as far as those transitions lie higher.

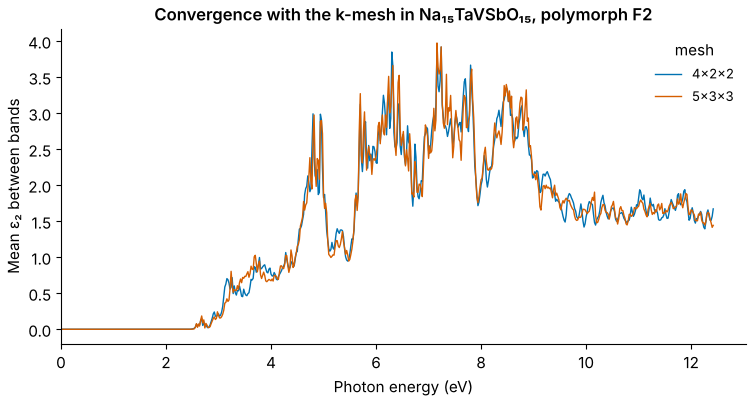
The mean ε₂ of transitions between bands on each k-mesh, as calculated, with no shift and no further smoothing.

#### The gap

The band edges were sought on the finer mesh and in a further run at the held density, at Γ and at the band edges' own points. These are VASP's levels in eV round the gap, where the edges and the least direct gap lie.

```
 k-point     2 :       0.5000    0.3333    0.3333
  band No.  band energies     occupation
    117       1.7729      2.00000
    118       1.8259      2.00000
    119       4.3992      0.00000
    120       4.4833      0.00000
 k-point     1 :       0.0000    0.0000    0.0000
  band No.  band energies     occupation
    117       1.7438      2.00000
    118       1.7855      2.00000
    119       4.2244      0.00000
    120       4.3360      0.00000
```

So r²SCAN+rVV10 has the valence top at (0.5, 0.333, 0.333) and the conduction bottom at Γ, and its gap is 4.2244 − 1.8259 = 2.399 eV. The least direct gap is 2.439 eV, at Γ.

A semilocal functional tends to make gaps too narrow, so the levels were calculated again in the hybrid HSE06. A gap needs fewer k-points than a spectrum does. It was run at 500 eV on a 3×2×2 mesh, with the band edges' own points added at no weight where the mesh lacks them. r²SCAN was run first with the same settings and no rVV10, to give the starting orbitals and a gap to compare with.

```
 k-point     9 :       0.5000    0.3333    0.3333
  band No.  band energies     occupation
    117       1.8070      2.00000
    118       1.8594      2.00000
    119       4.4203      0.00000
    120       4.5027      0.00000
 k-point     1 :       0.0000    0.0000    0.0000
  band No.  band energies     occupation
    117       1.7774      2.00000
    118       1.8194      2.00000
    119       4.3463      0.00000
    120       4.3600      0.00000
```

Its gap is 4.3463 − 1.8594 = 2.487 eV, and its least direct gap among these few points 2.527 eV. The hybrid then took these settings and cycles.

```
ENCUT = 500
NBANDS = 132
GGA = PE
LHFCALC = True
HFSCREEN = 0.20787
PRECFOCK = Fast
```

```
       N       E                     dE             d eps       ncg     rms          rms(c)
DAV:   1    -0.221349515414E+03   -0.22135E+03   -0.31043E+00  3726   0.137E+01    0.102E+02
DAV:   2    -0.221332960977E+03    0.16554E-01   -0.38446E-01  4530   0.529E+00    0.101E+02
DAV:   3    -0.221340632600E+03   -0.76716E-02   -0.63593E-02  3690   0.178E+00    0.946E+01
DAV:   4    -0.221337524497E+03    0.31081E-02   -0.15214E-02  3168   0.872E-01    0.816E+01
DAV:   5    -0.221337887525E+03   -0.36303E-03   -0.57350E-03  2730   0.643E-01    0.666E+01
DAV:   6    -0.221338346003E+03   -0.45848E-03   -0.28048E-03  1986   0.470E-01    0.532E+01
DAV:   7    -0.221338576918E+03   -0.23092E-03   -0.74884E-04  1536   0.462E-01
   1 F= -.22133858E+03 E0= -.22133858E+03  d E =-.938643E-25
```

These are its levels at every point that was run.

```
 k-point     1 :       0.0000    0.0000    0.0000
  band No.  band energies     occupation
    117       1.0010      2.00000
    118       1.0447      2.00000
    119       4.6354      0.00000
    120       4.8945      0.00000
 k-point     2 :       0.3333    0.0000    0.0000
  band No.  band energies     occupation
    117       1.0035      2.00000
    118       1.0421      2.00000
    119       4.9529      0.00000
    120       5.0240      0.00000
 k-point     3 :       0.0000    0.5000    0.0000
  band No.  band energies     occupation
    117       0.9948      2.00000
    118       1.0338      2.00000
    119       4.8852      0.00000
    120       5.0202      0.00000
 k-point     4 :       0.3333    0.5000    0.0000
  band No.  band energies     occupation
    117       1.0035      2.00000
    118       1.0510      2.00000
    119       4.9433      0.00000
    120       5.0280      0.00000
 k-point     5 :       0.0000    0.0000    0.5000
  band No.  band energies     occupation
    117       0.9822      2.00000
    118       1.0414      2.00000
    119       4.8884      0.00000
    120       5.0189      0.00000
 k-point     6 :       0.3333    0.0000    0.5000
  band No.  band energies     occupation
    117       1.0141      2.00000
    118       1.0437      2.00000
    119       4.9326      0.00000
    120       5.0313      0.00000
 k-point     7 :       0.0000    0.5000    0.5000
  band No.  band energies     occupation
    117       0.9910      2.00000
    118       1.0386      2.00000
    119       4.8792      0.00000
    120       4.9592      0.00000
 k-point     8 :       0.3333    0.5000    0.5000
  band No.  band energies     occupation
    117       1.0156      2.00000
    118       1.0585      2.00000
    119       4.9479      0.00000
    120       5.0223      0.00000
 k-point     9 :       0.5000    0.3333    0.3333
  band No.  band energies     occupation
    117       1.0235      2.00000
    118       1.0832      2.00000
    119       4.9557      0.00000
    120       5.0443      0.00000
```

The valence top lies at (0.5, 0.333, 0.333) and the conduction bottom at Γ, so the gap is 4.6354 − 1.0832 = 3.552 eV. Among these points the least direct gap is 3.591 eV, at Γ. At the same settings the hybrid thus changes the gap by +1.065 eV. Those settings, with no rVV10, a lower cutoff and fewer points, take the gap from r²SCAN+rVV10's 2.399 to 2.487 eV, which no error bar here covers. Against the gap of the spectrum's own bands, HSE06's lies 3.5522 − 2.3985 = 1.1537 eV higher. Moving all their empty levels up by that puts their least direct gap at 2.439 + 1.154 = 3.59 eV.

For an error bar both were run again on a 2×2×2 mesh. First r²SCAN, then HSE06:

```
 k-point     8 :       0.5000    0.5000    0.5000
  band No.  band energies     occupation
    117       1.8155      2.00000
    118       1.8671      2.00000
    119       4.4181      0.00000
    120       4.5046      0.00000
 k-point     1 :       0.0000    0.0000    0.0000
  band No.  band energies     occupation
    117       1.7802      2.00000
    118       1.8222      2.00000
    119       4.3462      0.00000
    120       4.3597      0.00000
```

```
 k-point     8 :       0.5000    0.5000    0.5000
  band No.  band energies     occupation
    117       1.0327      2.00000
    118       1.0913      2.00000
    119       4.9534      0.00000
    120       5.0469      0.00000
 k-point     1 :       0.0000    0.0000    0.0000
  band No.  band energies     occupation
    117       1.0029      2.00000
    118       1.0467      2.00000
    119       4.6374      0.00000
    120       4.8946      0.00000
```

Here the gaps are 4.3462 − 1.8671 = 2.479 eV and 4.6374 − 1.0913 = 3.546 eV, so the hybrid's change is +1.067 eV. HSE06's gaps on the two meshes differ by |3.5522 − 3.5461| = 0.0061 eV.

Spin–orbit coupling was left out, since no p, d or f shell of arsenic or a heavier element makes up 5% of either band edge.

#### Which transitions are allowed

A transition's oscillator strength along an axis is f = ΔE |r|² / (ħ²/2m), with r the dipole between its two states, read from VASP's file WAVEDER. It is added up over degenerate levels, for one spin. ħ²/2m is 3.810 eV Å². Here and below, physical constants are CODATA's. V1 is the highest filled band and C1 the lowest empty one. Here a transition counts as allowed if f reaches 0.05 along some axis, as forbidden if it stays under 0.001, and as weak in between. These are the lowest at the points of the further run, among those from at most the 11 highest filled bands to at most the 7 lowest empty ones, with r²SCAN+rVV10's own energies.

At Γ:

| ΔE (eV) | From | To | r² along x, y, z (Å²) | f along x | f along y | f along z | Kind |
| --- | --- | --- | --- | --- | --- | --- | --- |
| 2.439 | V1 (O p 98%) | C1 (Na s 33%, O s 22%, V d 19% and O p 14%) | 0.0016, 0.0018, 0.0002 | 0.0010 | 0.0011 | 0.0001 | weak |
| 2.481 | V2 (O p 98%) | C1 (Na s 33%, O s 22%, V d 19% and O p 14%) | 0.0004, 0.0000, 0.0159 | 0.0003 | 0.0000 | 0.0103 | weak |
| 2.551 | V1 (O p 98%) | C2 (V d 79% and O p 19%) | 0.0002, 0.0016, 0.0009 | 0.0001 | 0.0010 | 0.0006 | weak |
| 2.557 | V3 (O p 98%) | C1 (Na s 33%, O s 22%, V d 19% and O p 14%) | 0.0013, 0.0031, 0.0007 | 0.0009 | 0.0021 | 0.0004 | weak |
| 2.592 | V2 (O p 98%) | C2 (V d 79% and O p 19%) | 0.0004, 0.0013, 0.0000 | 0.0003 | 0.0009 | 0.0000 | forbidden |
| 2.669 | V3 (O p 98%) | C2 (V d 79% and O p 19%) | 0.0001, 0.0000, 0.0001 | 0.0001 | 0.0000 | 0.0001 | forbidden |
| 2.735 | V1 (O p 98%) | C3 (V d 75% and O p 20%) | 0.0011, 0.0018, 0.0027 | 0.0008 | 0.0013 | 0.0019 | weak |
| 2.775 | V4 (O p 98%) | C1 (Na s 33%, O s 22%, V d 19% and O p 14%) | 0.0029, 0.0038, 0.0052 | 0.0021 | 0.0028 | 0.0038 | weak |
| 2.777 | V2 (O p 98%) | C3 (V d 75% and O p 20%) | 0.0011, 0.0004, 0.0005 | 0.0008 | 0.0003 | 0.0004 | forbidden |
| 2.779 | V5 (O p 95%) | C1 (Na s 33%, O s 22%, V d 19% and O p 14%) | 0.4596, 0.0498, 0.0121 | 0.3352 | 0.0363 | 0.0088 | allowed |
| 2.854 | V3 (O p 98%) | C3 (V d 75% and O p 20%) | 0.0002, 0.0010, 0.0023 | 0.0002 | 0.0007 | 0.0017 | weak |
| 2.886 | V4 (O p 98%) | C2 (V d 79% and O p 19%) | 0.0002, 0.0008, 0.0095 | 0.0001 | 0.0006 | 0.0072 | weak |

At (0.5, 0.333, 0.333):

| ΔE (eV) | From | To | r² along x, y, z (Å²) | f along x | f along y | f along z | Kind |
| --- | --- | --- | --- | --- | --- | --- | --- |
| 2.573 | V1 (O p 99%) | C1 (V d 77% and O p 20%) | 0.0003, 0.0000, 0.0004 | 0.0002 | 0.0000 | 0.0003 | forbidden |
| 2.626 | V2 (O p 98%) | C1 (V d 77% and O p 20%) | 0.0007, 0.0003, 0.0003 | 0.0004 | 0.0002 | 0.0002 | forbidden |
| 2.657 | V1 (O p 99%) | C2 (V d 77% and O p 21%) | 0.0000, 0.0003, 0.0002 | 0.0000 | 0.0002 | 0.0001 | forbidden |
| 2.671 | V3 (O p 98%) | C1 (V d 77% and O p 20%) | 0.0027, 0.0027, 0.0006 | 0.0019 | 0.0019 | 0.0004 | weak |
| 2.710 | V2 (O p 98%) | C2 (V d 77% and O p 21%) | 0.0014, 0.0011, 0.0012 | 0.0010 | 0.0008 | 0.0008 | forbidden |
| 2.755 | V3 (O p 98%) | C2 (V d 77% and O p 21%) | 0.0005, 0.0004, 0.0007 | 0.0003 | 0.0003 | 0.0005 | forbidden |
| 2.941 | V4 (O p 98%) | C1 (V d 77% and O p 20%) | 0.0003, 0.0006, 0.0064 | 0.0003 | 0.0005 | 0.0049 | weak |
| 3.025 | V4 (O p 98%) | C2 (V d 77% and O p 21%) | 0.0001, 0.0014, 0.0022 | 0.0001 | 0.0011 | 0.0018 | weak |
| 3.097 | V5 (O p 96%) | C1 (V d 77% and O p 20%) | 0.0012, 0.0007, 0.0002 | 0.0010 | 0.0006 | 0.0002 | forbidden |
| 3.178 | V6 (O p 95%) | C1 (V d 77% and O p 20%) | 0.0000, 0.0018, 0.0010 | 0.0000 | 0.0015 | 0.0008 | weak |
| 3.181 | V5 (O p 96%) | C2 (V d 77% and O p 21%) | 0.0003, 0.0000, 0.0006 | 0.0002 | 0.0000 | 0.0005 | forbidden |
| 3.212 | V7 (O p 95%) | C1 (V d 77% and O p 20%) | 0.0004, 0.0017, 0.0006 | 0.0003 | 0.0014 | 0.0005 | weak |

The lowest transition, at Γ, goes from O p 98% to Na s 33%, O s 22%, V d 19% and O p 14%. It is weak, with f = 0.001 along y. The lowest allowed one at the points listed lies 0.340 eV higher, at Γ.

#### The spectrum

These are rows of VASP's imaginary part, every 0.1 eV and then every 0.5, on the 5×3×3 mesh, from just under the gap, before any shift.

```
  frequency dependent IMAGINARY DIELECTRIC FUNCTION (independent particle, no local field effects) density-density
     E(ev)      X         Y         Z        XY        YZ        ZX
    2.200000    0.000000    0.000000    0.000000    0.000000    0.000000    0.000000
    2.300000    0.000000    0.000000    0.000000    0.000000    0.000000    0.000000
    2.400000    0.000000    0.000000    0.000000    0.000000    0.000000    0.000000
    2.500000    0.000798    0.002879    0.001209   -0.000005    0.001148   -0.000042
    2.600000    0.008016    0.034300    0.027544    0.003728    0.007605   -0.001242
    2.700000    0.015659    0.065383    0.063324   -0.009634    0.007146    0.007188
    2.800000    0.037811    0.017678    0.020715    0.011232   -0.000910   -0.004172
    2.900000    0.224444    0.122353    0.109741    0.045190    0.026919    0.035817
    3.000000    0.275043    0.141769    0.142068    0.072283   -0.013770    0.032185
    3.100000    0.230123    0.283258    0.269961   -0.014826   -0.070048   -0.025811
    3.200000    0.401265    0.326207    0.475526    0.078845   -0.061652    0.084822
    3.300000    0.463424    0.586369    0.523127    0.078856    0.027376    0.003667
    3.400000    0.498452    0.698810    0.684488    0.102077    0.040458    0.028906
    3.500000    0.539354    0.746092    0.949852    0.005791    0.013717    0.026956
    3.600000    0.503112    0.869126    0.937438    0.024458    0.113176    0.013030
    3.700000    0.593892    1.106759    1.477968    0.142535    0.041185   -0.050272
    3.800000    0.451950    0.898853    0.933985    0.071358    0.034937   -0.008204
    3.900000    0.424953    0.814583    0.732196    0.001061    0.032378   -0.019079
    4.000000    0.440334    0.798535    0.775151    0.005413   -0.009251   -0.024145
    4.100000    0.472093    0.872028    0.865784    0.040574   -0.016287   -0.038350
    4.200000    0.651017    1.015335    0.975955    0.041104   -0.023871   -0.148761
    4.300000    0.812886    1.165526    1.078901    0.046599    0.090994   -0.081355
    4.400000    0.731021    1.286233    1.107980    0.032964    0.115789    0.004017
    4.500000    1.020914    1.127829    1.237731    0.147639    0.152775   -0.136610
    4.600000    1.485468    1.475599    1.513980    0.211064    0.390819   -0.096446
    4.700000    2.614043    1.694942    1.547035    0.217258    0.151012   -0.336286
    4.800000    2.075173    4.364067    2.149724    0.290517    1.195427   -0.148836
    4.900000    1.868317    2.865668    2.810795   -0.270005    0.161152   -0.348617
    5.000000    1.544374    1.901843    1.478479   -0.141060   -0.177609    0.343564
    5.100000    0.803031    1.173707    1.112529   -0.035794    0.065475   -0.054656
    5.200000    0.796986    1.205056    1.017796   -0.034074    0.057570   -0.036968
    5.300000    0.944732    1.247953    1.184948   -0.020596    0.042778    0.115793
    5.400000    1.068681    1.247556    1.193061    0.093262   -0.022905    0.011135
    5.500000    0.930539    1.020033    0.950550    0.127865    0.021585    0.044922
    5.600000    2.372800    1.464986    1.698876   -0.207004    0.172227    0.236500
    5.700000    2.375479    4.115237    3.361061    0.412043    0.610121    0.195504
    5.800000    2.316645    3.052894    2.173322    0.575802   -0.108734    0.165778
    5.900000    2.060705    2.905177    2.456567    0.393451   -0.354376    0.014369
    6.000000    2.158989    2.766029    2.542219    0.685557   -0.019181    0.291964
    6.100000    2.359892    2.994648    3.251442    0.584499   -0.596012   -0.107795
    6.200000    2.545255    2.999558    2.849539    0.883816   -0.710765   -0.042247
    6.300000    3.504031    4.023533    2.510068    1.357020   -0.368820    0.240113
    6.400000    2.536856    3.036451    2.494973    0.828481   -0.320906   -0.094037
    6.500000    2.360599    3.165216    2.312979    0.428542   -0.154242   -0.395799
    6.600000    1.929910    2.133310    3.083334   -0.224495    0.009460    0.476813
    6.700000    1.700248    1.768459    2.884050   -0.109654    0.194182    0.291406
    6.800000    2.206183    1.622483    1.892754   -0.350814   -0.101169    0.259421
    6.900000    2.849555    1.789043    2.021720   -0.297152   -0.429859    0.749724
    7.000000    2.808075    2.111485    1.813971    0.228003   -0.177521   -0.349658
    7.100000    3.593554    2.916233    3.229747    0.378090   -0.087988   -0.776142
    7.200000    3.128116    3.428281    3.480002    0.402106   -0.418711   -0.266207
    7.300000    2.751052    2.736983    2.870311    0.022031   -0.180939   -0.094200
    7.400000    2.986667    3.040542    2.808382    0.087744    0.051188   -0.213000
    7.500000    3.045516    2.973352    2.509061   -0.029196    0.262066   -0.298223
    7.600000    2.494713    2.933090    2.492155    0.136588   -0.066138   -0.147836
    7.700000    2.660840    3.733984    3.307935    0.367485    0.250621    0.125847
    7.800000    2.916368    2.900055    5.009664   -0.154401    0.889418   -0.319526
    7.900000    1.859103    1.750113    2.464432   -0.035169    0.148461    0.358091
    8.000000    2.511106    1.754244    2.053861   -0.360965   -0.114118    0.199111
    8.100000    2.819906    1.966862    2.166581   -0.198159   -0.193231    0.220947
    8.200000    2.206043    2.379376    2.175887    0.185866    0.062245   -0.030984
    8.300000    2.677869    2.556614    2.695053   -0.219724    0.082892   -0.138284
    8.400000    2.835339    2.631245    2.654856   -0.149185    0.013427    0.064079
    8.500000    3.655067    3.303293    2.735898   -0.247387   -0.382605    0.215136
    8.600000    2.991072    2.552891    2.350325   -0.182798   -0.036682   -0.037981
    8.700000    2.627857    2.616134    3.106340   -0.157252    0.269158   -0.250248
    8.800000    2.319842    2.813337    2.993565   -0.245178   -0.089083    0.061305
    8.900000    3.055599    2.833262    3.150843   -0.335723    0.199412    0.326120
    9.000000    2.184436    2.041606    2.184139   -0.212151    0.098372   -0.096145
    9.100000    1.865794    2.031175    1.940946   -0.242849    0.147831   -0.217231
    9.200000    1.915869    2.032466    2.118542   -0.169473    0.148877   -0.215497
    9.300000    1.763779    1.998553    2.056995    0.008292   -0.154763   -0.104673
    9.400000    2.001715    1.943324    2.028435   -0.110500    0.033489   -0.056330
    9.500000    1.658332    1.656298    1.736320   -0.202177   -0.005987   -0.011650
    9.600000    1.799294    1.789816    1.810114   -0.181085   -0.045274   -0.012771
    9.700000    1.834841    1.710029    1.641721   -0.226275    0.063546   -0.044029
    9.800000    1.473864    1.559377    1.571403   -0.061141    0.073475    0.011038
    9.900000    1.476049    1.546321    1.642663   -0.068388    0.188378   -0.026111
   10.000000    1.458026    1.791196    1.660968   -0.147506   -0.008718   -0.035759
   10.100000    1.682197    1.761808    1.890060   -0.229808    0.013043    0.064776
   10.200000    1.451110    1.458168    1.490529   -0.064065    0.019493   -0.035807
   10.300000    1.696120    1.608015    1.753398   -0.127458   -0.092610   -0.053052
   10.400000    1.505730    1.667986    1.692073   -0.118638   -0.039940    0.016818
   10.500000    1.746788    1.680194    1.712044    0.080610    0.025639    0.014866
   10.600000    1.407229    1.447971    1.464252   -0.007788   -0.037094    0.012571
   10.700000    1.660837    1.682905    1.649571   -0.060741   -0.088645   -0.075451
   10.800000    1.522442    1.551984    1.392934   -0.095163   -0.034807   -0.076906
   10.900000    1.634341    1.573724    1.573260    0.113703   -0.028898    0.030142
   11.000000    1.772236    1.653650    1.683972    0.044464   -0.064899   -0.023938
   11.100000    1.585808    1.795638    1.584615   -0.000592   -0.025568   -0.029844
   11.200000    1.735041    1.524638    1.813276   -0.051518    0.022624    0.132417
   11.300000    1.620401    1.504598    1.472243    0.059805   -0.070493    0.050495
   11.400000    1.697754    1.647192    1.657611    0.121964   -0.026313    0.079721
   11.500000    1.636854    1.645185    1.562211    0.125774    0.031751   -0.011002
   11.600000    1.662917    1.615179    1.860203    0.075793   -0.072888    0.015187
   11.700000    1.848508    1.593439    1.697057    0.115855    0.021463    0.124597
   11.800000    2.005326    1.738618    1.945442    0.199391   -0.187134    0.033750
   11.900000    1.866979    1.963288    1.837925    0.083705    0.063780    0.062966
   12.000000    1.747424    1.686656    1.561486    0.094830   -0.043845    0.085985
   12.100000    1.480494    1.604185    1.501228    0.049127    0.044680    0.112548
   12.200000    1.562028    1.528605    1.420781    0.015468    0.094076    0.143061
   12.300000    1.529194    1.673442    1.567377   -0.042651   -0.042574    0.074235
   12.400000    1.471781    1.384656    1.405124    0.007979   -0.025726    0.044423
   12.500000    1.408380    1.501914    1.469234   -0.010881    0.128600    0.079133
   13.000000    1.377100    1.250648    1.394185   -0.067292   -0.006880   -0.098830
   13.500000    1.224800    1.114633    1.332680   -0.108822    0.043398   -0.084546
   14.000000    1.113063    1.035004    1.093771   -0.091331   -0.018098   -0.037262
   14.500000    1.276440    1.207127    1.236919   -0.018308   -0.131956    0.013131
   15.000000    0.901973    0.976298    1.009760   -0.002436    0.008430    0.045164
   15.500000    1.013305    0.995834    1.082076    0.052045    0.000804    0.050190
   16.000000    0.999103    0.801225    0.944385    0.092627    0.016831    0.080656
   16.500000    0.830146    0.824254    0.888366    0.066401   -0.016502    0.012365
   17.000000    0.841133    0.920684    0.957831   -0.026096   -0.035783    0.006503
   17.500000    0.883362    0.953614    0.949445    0.054328   -0.022065    0.057890
   18.000000    0.948318    1.000126    0.858571    0.019771   -0.058648   -0.008677
   18.500000    0.916946    0.827950    0.796208    0.040568   -0.027901    0.023328
   19.000000    0.941798    0.861928    0.873393    0.057327    0.007058    0.003360
   19.500000    0.753529    0.761221    0.755674    0.008506    0.016211   -0.022206
   20.000000    0.719066    0.711039    0.748706   -0.010647    0.000095   -0.017205
   20.500000    0.649767    0.672042    0.632465    0.009073    0.018628    0.017113
   21.000000    0.598844    0.562238    0.588408    0.003361    0.008572    0.026677
   21.500000    0.557251    0.592238    0.561370    0.001175   -0.012728    0.011489
   22.000000    0.601399    0.565522    0.563641    0.021083   -0.034205   -0.024630
   22.500000    0.484540    0.487284    0.531408    0.002563   -0.008947   -0.013712
   23.000000    0.457161    0.464227    0.440985    0.016665   -0.012466   -0.015545
   23.500000    0.420774    0.419866    0.443344   -0.000497   -0.006166   -0.001146
```

Every transition under 30 eV was moved up by the 1.154 eV that brings the gap to HSE06's, with its dipole kept, and ε₁ was found again. That takes the mean static permittivity from 3.03 to 2.77, with principal values from 2.71 to 2.82.

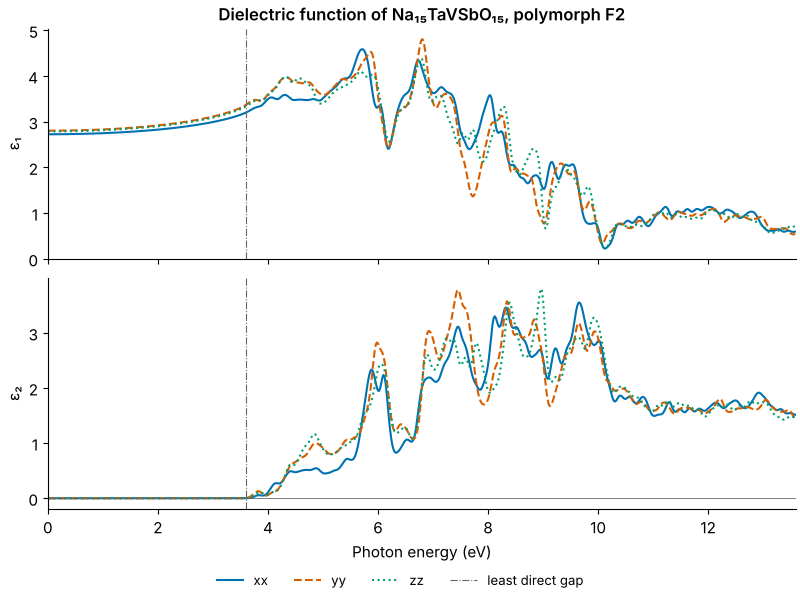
The real (top) and imaginary (bottom) diagonal parts of the dielectric tensor from independent transitions in r²SCAN+rVV10, moved up by 1.15 eV to HSE06's gap, smoothed by 0.05 eV.

The table gives the tensor that results, in the axes above, each value as a mean over 0.02 eV. The complex index is n + ik = √ε, the absorption coefficient is α = 4πk/λ, and the reflectance face on is |(√ε − 1)/(√ε + 1)|². In the table n, k and α are those of the mean of the tensor's diagonal, and R is the mean over its three principal polarisations.

| Energy (eV) | ε₁ xx | ε₁ yy | ε₁ zz | ε₁ xy | ε₁ xz | ε₁ yz | ε₂ xx | ε₂ yy | ε₂ zz | ε₂ xy | ε₂ xz | ε₂ yz | n | k | α (1/µm) | R (%) |
| --- | --- | --- | --- | --- | --- | --- | --- | --- | --- | --- | --- | --- | --- | --- | --- | --- |
| 0.0 | 2.73 | 2.80 | 2.79 | 0.04 | -0.01 | 0.00 | 0.00 | 0.00 | 0.00 | 0.00 | 0.00 | 0.00 | 1.665 | 0.000 | 0.00 | 6.2 |
| 0.5 | 2.73 | 2.81 | 2.79 | 0.04 | -0.01 | 0.00 | 0.00 | 0.00 | 0.00 | 0.00 | 0.00 | 0.00 | 1.667 | 0.000 | 0.00 | 6.3 |
| 1.0 | 2.75 | 2.83 | 2.81 | 0.04 | -0.01 | 0.00 | 0.00 | 0.00 | 0.00 | 0.00 | 0.00 | 0.00 | 1.673 | 0.000 | 0.00 | 6.3 |
| 1.5 | 2.78 | 2.87 | 2.85 | 0.04 | -0.01 | 0.00 | 0.00 | 0.00 | 0.00 | 0.00 | 0.00 | 0.00 | 1.683 | 0.000 | 0.00 | 6.5 |
| 2.0 | 2.83 | 2.92 | 2.90 | 0.04 | -0.01 | 0.00 | 0.00 | 0.00 | 0.00 | 0.00 | 0.00 | 0.00 | 1.698 | 0.000 | 0.00 | 6.7 |
| 2.5 | 2.89 | 3.00 | 2.98 | 0.05 | -0.01 | 0.01 | 0.00 | 0.00 | 0.00 | 0.00 | 0.00 | 0.00 | 1.720 | 0.000 | 0.00 | 7.0 |
| 2.6 | 2.91 | 3.02 | 3.00 | 0.05 | -0.01 | 0.01 | 0.00 | 0.00 | 0.00 | 0.00 | 0.00 | 0.00 | 1.725 | 0.000 | 0.00 | 7.1 |
| 2.7 | 2.93 | 3.04 | 3.02 | 0.05 | -0.01 | 0.01 | 0.00 | 0.00 | 0.00 | 0.00 | 0.00 | 0.00 | 1.731 | 0.000 | 0.00 | 7.2 |
| 2.8 | 2.95 | 3.06 | 3.04 | 0.05 | -0.01 | 0.01 | 0.00 | 0.00 | 0.00 | 0.00 | 0.00 | 0.00 | 1.737 | 0.000 | 0.00 | 7.2 |
| 2.9 | 2.97 | 3.09 | 3.06 | 0.05 | -0.01 | 0.01 | 0.00 | 0.00 | 0.00 | 0.00 | 0.00 | 0.00 | 1.744 | 0.000 | 0.00 | 7.3 |
| 3.0 | 2.99 | 3.11 | 3.09 | 0.06 | -0.01 | 0.01 | 0.00 | 0.00 | 0.00 | 0.00 | 0.00 | 0.00 | 1.751 | 0.000 | 0.00 | 7.4 |
| 3.1 | 3.02 | 3.14 | 3.12 | 0.06 | -0.01 | 0.01 | 0.00 | 0.00 | 0.00 | 0.00 | 0.00 | 0.00 | 1.759 | 0.000 | 0.00 | 7.6 |
| 3.2 | 3.05 | 3.17 | 3.15 | 0.06 | -0.01 | 0.01 | 0.00 | 0.00 | 0.00 | 0.00 | 0.00 | 0.00 | 1.768 | 0.000 | 0.00 | 7.7 |
| 3.3 | 3.08 | 3.21 | 3.19 | 0.06 | -0.01 | 0.01 | 0.00 | 0.00 | 0.00 | 0.00 | 0.00 | 0.00 | 1.777 | 0.000 | 0.00 | 7.8 |
| 3.4 | 3.11 | 3.25 | 3.23 | 0.07 | -0.01 | 0.01 | 0.00 | 0.00 | 0.00 | 0.00 | 0.00 | 0.00 | 1.788 | 0.000 | 0.00 | 8.0 |
| 3.5 | 3.15 | 3.30 | 3.28 | 0.07 | -0.01 | 0.02 | 0.00 | 0.00 | 0.00 | 0.00 | 0.00 | 0.00 | 1.801 | 0.000 | 0.00 | 8.2 |
| 3.6 | 3.20 | 3.36 | 3.33 | 0.08 | -0.01 | 0.02 | 0.00 | 0.00 | 0.00 | 0.00 | 0.00 | 0.00 | 1.816 | 0.000 | 0.00 | 8.4 |
| 3.7 | 3.27 | 3.49 | 3.43 | 0.09 | -0.01 | 0.04 | 0.00 | 0.03 | 0.01 | 0.00 | 0.00 | 0.01 | 1.842 | 0.004 | 0.15 | 8.8 |
| 3.8 | 3.34 | 3.54 | 3.50 | 0.11 | 0.02 | 0.01 | 0.06 | 0.09 | 0.06 | 0.03 | 0.01 | 0.02 | 1.860 | 0.019 | 0.72 | 9.0 |
| 3.9 | 3.37 | 3.42 | 3.46 | 0.09 | -0.01 | -0.04 | 0.03 | 0.02 | 0.06 | 0.01 | 0.00 | -0.02 | 1.849 | 0.010 | 0.41 | 8.9 |
| 4.0 | 3.53 | 3.62 | 3.60 | 0.11 | 0.01 | 0.02 | 0.07 | 0.04 | 0.03 | 0.02 | 0.01 | 0.01 | 1.893 | 0.013 | 0.53 | 9.5 |
| 4.1 | 3.55 | 3.69 | 3.67 | 0.11 | -0.02 | -0.01 | 0.23 | 0.09 | 0.10 | 0.07 | 0.03 | 0.02 | 1.908 | 0.037 | 1.53 | 9.8 |
| 4.2 | 3.48 | 3.86 | 3.84 | 0.03 | -0.06 | 0.00 | 0.24 | 0.13 | 0.11 | 0.04 | 0.02 | -0.03 | 1.931 | 0.042 | 1.79 | 10.1 |
| 4.3 | 3.63 | 3.92 | 3.96 | 0.13 | 0.03 | 0.09 | 0.40 | 0.42 | 0.35 | -0.08 | -0.02 | 0.10 | 1.961 | 0.099 | 4.33 | 10.6 |
| 4.4 | 3.51 | 3.91 | 3.83 | 0.13 | -0.01 | 0.17 | 0.62 | 0.79 | 0.83 | 0.12 | -0.01 | 0.00 | 1.946 | 0.192 | 8.55 | 10.7 |
| 4.5 | 3.48 | 3.89 | 3.90 | 0.06 | -0.04 | 0.05 | 0.44 | 0.69 | 0.54 | 0.08 | 0.02 | 0.01 | 1.944 | 0.144 | 6.57 | 10.5 |
| 4.6 | 3.48 | 3.87 | 3.93 | 0.02 | -0.07 | 0.08 | 0.48 | 0.72 | 0.81 | 0.04 | 0.04 | 0.08 | 1.946 | 0.172 | 8.02 | 10.6 |
| 4.7 | 3.47 | 3.86 | 3.83 | 0.07 | -0.06 | 0.07 | 0.52 | 0.77 | 1.05 | 0.02 | 0.00 | 0.08 | 1.939 | 0.201 | 9.56 | 10.6 |
| 4.8 | 3.51 | 3.82 | 3.78 | 0.12 | -0.10 | -0.04 | 0.49 | 0.95 | 1.06 | 0.02 | -0.02 | 0.09 | 1.936 | 0.215 | 10.46 | 10.7 |
| 4.9 | 3.48 | 3.68 | 3.44 | 0.04 | -0.06 | 0.01 | 0.53 | 0.95 | 1.00 | 0.08 | -0.03 | 0.06 | 1.892 | 0.219 | 10.87 | 10.1 |
| 5.0 | 3.54 | 3.62 | 3.45 | 0.01 | -0.08 | 0.01 | 0.44 | 0.94 | 0.91 | 0.04 | -0.03 | 0.02 | 1.891 | 0.201 | 10.21 | 10.0 |
| 5.1 | 3.63 | 3.65 | 3.55 | 0.06 | -0.08 | -0.01 | 0.47 | 0.79 | 0.79 | 0.02 | -0.05 | 0.03 | 1.908 | 0.179 | 9.23 | 10.1 |
| 5.2 | 3.76 | 3.77 | 3.67 | 0.09 | -0.09 | 0.00 | 0.53 | 0.76 | 0.79 | 0.03 | -0.08 | 0.00 | 1.941 | 0.179 | 9.42 | 10.6 |
| 5.3 | 3.90 | 3.92 | 3.80 | 0.08 | -0.11 | 0.04 | 0.50 | 0.82 | 0.85 | 0.03 | -0.10 | 0.00 | 1.977 | 0.183 | 9.82 | 11.1 |
| 5.4 | 4.00 | 3.96 | 3.80 | 0.10 | 0.01 | 0.09 | 0.66 | 1.03 | 0.89 | 0.03 | -0.09 | 0.06 | 1.991 | 0.216 | 11.81 | 11.5 |
| 5.5 | 4.01 | 3.91 | 3.95 | 0.08 | -0.03 | 0.08 | 0.61 | 0.92 | 0.90 | 0.03 | 0.00 | 0.10 | 2.000 | 0.203 | 11.30 | 11.5 |
| 5.6 | 4.40 | 4.04 | 4.02 | 0.17 | -0.13 | 0.07 | 0.70 | 1.09 | 0.98 | 0.11 | -0.05 | 0.20 | 2.050 | 0.226 | 12.81 | 12.4 |
| 5.7 | 4.65 | 4.31 | 4.19 | 0.14 | -0.16 | 0.08 | 1.29 | 1.20 | 1.43 | 0.13 | -0.21 | 0.14 | 2.116 | 0.308 | 17.81 | 13.7 |
| 5.8 | 4.38 | 4.38 | 3.87 | -0.02 | 0.13 | -0.04 | 2.00 | 1.50 | 1.52 | 0.26 | -0.47 | 0.14 | 2.090 | 0.401 | 23.57 | 14.0 |
| 5.9 | 3.42 | 4.55 | 3.89 | -0.20 | 0.22 | 0.09 | 2.68 | 2.23 | 1.93 | 0.24 | -0.12 | 0.22 | 2.064 | 0.552 | 33.04 | 15.0 |
| 6.0 | 2.94 | 3.09 | 3.65 | -0.43 | 0.16 | -0.54 | 1.63 | 2.53 | 2.35 | -0.08 | -0.12 | 0.66 | 1.886 | 0.575 | 35.00 | 13.3 |
| 6.1 | 3.34 | 3.07 | 3.32 | -0.14 | 0.28 | -0.96 | 3.05 | 3.14 | 2.48 | -0.84 | 0.27 | 0.09 | 1.948 | 0.742 | 45.85 | 15.9 |
| 6.2 | 2.32 | 2.41 | 2.57 | 0.36 | -0.11 | -0.01 | 1.41 | 1.75 | 1.96 | -0.10 | 0.08 | -0.42 | 1.644 | 0.520 | 32.66 | 9.5 |
| 6.3 | 2.99 | 2.96 | 2.97 | 0.22 | 0.09 | -0.06 | 0.77 | 1.09 | 1.15 | -0.05 | -0.04 | 0.08 | 1.747 | 0.287 | 18.30 | 8.4 |
| 6.4 | 3.41 | 3.21 | 3.32 | 0.25 | 0.17 | -0.16 | 0.91 | 1.50 | 1.29 | -0.07 | -0.04 | 0.09 | 1.851 | 0.332 | 21.57 | 10.2 |
| 6.5 | 3.64 | 3.32 | 3.43 | 0.32 | 0.05 | -0.24 | 1.15 | 1.34 | 1.38 | 0.04 | 0.10 | 0.05 | 1.893 | 0.340 | 22.41 | 10.8 |
| 6.6 | 3.71 | 3.56 | 3.49 | 0.28 | 0.10 | -0.19 | 1.03 | 1.11 | 1.09 | 0.08 | 0.02 | -0.09 | 1.915 | 0.281 | 18.78 | 10.7 |
| 6.7 | 4.42 | 4.16 | 4.24 | 0.22 | 0.19 | -0.12 | 1.16 | 1.04 | 1.24 | 0.10 | 0.08 | -0.10 | 2.085 | 0.276 | 18.74 | 13.1 |
| 6.8 | 4.14 | 5.03 | 4.59 | 0.51 | 0.20 | -0.27 | 1.73 | 1.59 | 1.82 | 0.16 | 0.26 | 0.11 | 2.178 | 0.393 | 27.10 | 15.0 |
| 6.9 | 3.91 | 4.23 | 3.83 | 0.47 | -0.16 | -0.62 | 1.99 | 2.89 | 2.47 | 0.17 | 0.14 | -0.03 | 2.082 | 0.588 | 41.12 | 15.4 |
| 7.0 | 3.66 | 3.50 | 3.59 | 0.30 | 0.06 | -0.31 | 2.06 | 3.08 | 2.27 | 0.32 | -0.07 | -0.32 | 1.992 | 0.620 | 44.00 | 14.6 |
| 7.1 | 3.74 | 3.42 | 3.61 | 0.47 | 0.06 | -0.14 | 2.13 | 2.40 | 2.52 | 0.33 | 0.14 | -0.05 | 1.985 | 0.592 | 42.60 | 14.2 |
| 7.2 | 3.71 | 3.63 | 3.55 | 0.27 | -0.24 | -0.52 | 2.68 | 2.80 | 3.02 | 0.66 | 0.39 | 0.05 | 2.029 | 0.699 | 51.00 | 16.1 |
| 7.3 | 3.59 | 3.49 | 2.85 | 0.43 | -0.13 | -0.37 | 2.60 | 2.98 | 2.61 | 0.80 | -0.01 | -0.53 | 1.950 | 0.700 | 51.77 | 14.9 |
| 7.4 | 3.34 | 3.25 | 2.47 | 0.31 | 0.02 | 0.13 | 3.16 | 3.81 | 3.09 | 1.06 | -0.17 | -1.15 | 1.940 | 0.863 | 64.76 | 17.1 |
| 7.5 | 2.24 | 1.69 | 2.55 | -0.83 | -0.28 | 0.26 | 2.99 | 3.67 | 2.06 | 1.42 | -0.01 | -0.32 | 1.701 | 0.855 | 64.97 | 16.2 |
| 7.6 | 2.22 | 1.67 | 2.35 | -1.26 | -0.03 | 0.48 | 3.08 | 3.84 | 2.94 | 1.16 | -0.22 | -0.43 | 1.728 | 0.951 | 73.28 | 18.6 |
| 7.7 | 2.31 | 1.11 | 2.94 | -1.13 | 0.56 | 0.21 | 2.29 | 2.90 | 1.97 | -0.14 | -0.15 | 0.06 | 1.630 | 0.732 | 57.14 | 15.1 |
| 7.8 | 2.68 | 1.55 | 2.41 | -0.56 | -0.06 | 0.16 | 2.32 | 2.01 | 3.59 | -0.36 | 0.93 | -0.01 | 1.681 | 0.784 | 62.01 | 13.9 |
| 7.9 | 3.22 | 2.17 | 2.24 | -0.40 | -0.22 | 0.05 | 2.20 | 1.72 | 2.91 | -0.24 | 0.22 | -0.22 | 1.727 | 0.660 | 52.85 | 12.5 |
| 8.0 | 3.40 | 2.65 | 2.31 | -0.19 | -0.38 | 0.06 | 2.32 | 1.78 | 1.88 | -0.27 | 0.23 | -0.15 | 1.762 | 0.565 | 45.85 | 11.4 |
| 8.1 | 3.17 | 3.04 | 2.81 | 0.06 | -1.01 | 0.29 | 3.88 | 2.55 | 2.00 | -0.69 | -0.74 | 0.25 | 1.887 | 0.745 | 61.14 | 14.7 |
| 8.2 | 2.62 | 3.09 | 3.18 | 0.25 | -0.06 | 0.11 | 2.87 | 2.45 | 2.05 | 0.36 | -0.38 | -0.25 | 1.846 | 0.666 | 55.33 | 13.7 |
| 8.3 | 3.08 | 3.52 | 3.54 | 0.31 | -0.28 | -0.10 | 3.76 | 3.22 | 2.74 | 0.82 | -0.50 | -0.41 | 2.007 | 0.807 | 67.90 | 17.1 |
| 8.4 | 1.93 | 1.58 | 2.02 | -0.71 | 0.35 | 0.26 | 3.28 | 3.19 | 4.57 | 0.20 | -0.67 | 0.00 | 1.726 | 1.066 | 90.73 | 19.7 |
| 8.5 | 1.96 | 2.02 | 1.91 | -0.30 | -0.14 | 0.51 | 3.45 | 3.03 | 3.47 | -0.27 | 0.45 | -0.54 | 1.706 | 0.973 | 83.82 | 17.7 |
| 8.6 | 1.50 | 1.49 | 1.67 | -0.32 | 0.11 | 0.37 | 2.73 | 2.78 | 2.60 | 0.01 | -0.16 | 0.01 | 1.527 | 0.884 | 77.05 | 15.1 |
| 8.7 | 1.47 | 1.68 | 2.12 | -0.06 | 0.26 | 0.10 | 2.91 | 3.00 | 2.64 | 0.14 | -0.19 | 0.29 | 1.597 | 0.892 | 78.67 | 15.4 |
| 8.8 | 2.01 | 2.23 | 2.65 | -0.24 | 0.17 | 0.31 | 2.54 | 3.17 | 2.82 | 0.29 | -0.17 | -0.14 | 1.724 | 0.824 | 73.52 | 15.1 |
| 8.9 | 1.97 | 0.97 | 2.42 | -0.73 | 0.22 | 0.40 | 2.59 | 2.87 | 3.05 | 0.16 | 0.19 | 0.27 | 1.602 | 0.884 | 79.78 | 16.4 |
| 9.0 | 1.34 | 0.68 | 0.32 | -0.36 | 0.37 | -0.26 | 2.68 | 2.73 | 3.92 | -0.35 | 0.23 | 0.61 | 1.412 | 1.101 | 100.43 | 19.8 |
| 9.1 | 2.16 | 1.24 | 0.91 | -0.43 | -0.05 | -0.31 | 1.95 | 1.48 | 1.92 | -0.12 | 0.15 | 0.05 | 1.365 | 0.653 | 60.27 | 10.2 |
| 9.2 | 2.18 | 1.96 | 1.71 | -0.16 | -0.04 | -0.08 | 2.83 | 1.84 | 2.28 | -0.22 | 0.27 | -0.12 | 1.578 | 0.734 | 68.45 | 12.1 |
| 9.3 | 1.57 | 2.17 | 1.73 | -0.05 | -0.18 | 0.14 | 2.40 | 2.22 | 2.04 | 0.11 | 0.03 | -0.05 | 1.532 | 0.724 | 68.23 | 11.8 |
| 9.4 | 2.30 | 2.05 | 2.21 | -0.51 | 0.04 | 0.04 | 2.85 | 2.79 | 2.55 | -0.19 | -0.01 | 0.21 | 1.687 | 0.810 | 77.17 | 14.4 |
| 9.5 | 2.00 | 1.76 | 1.73 | -0.26 | 0.07 | -0.01 | 2.87 | 2.57 | 2.75 | -0.28 | -0.18 | 0.13 | 1.599 | 0.853 | 82.16 | 14.5 |
| 9.6 | 1.99 | 2.06 | 1.60 | -0.29 | 0.06 | -0.17 | 3.64 | 3.15 | 3.22 | -0.39 | 0.22 | -0.08 | 1.691 | 0.987 | 96.05 | 17.7 |
| 9.7 | 1.09 | 1.14 | 1.30 | -0.11 | -0.30 | 0.19 | 3.58 | 3.02 | 3.11 | -0.40 | 0.23 | -0.13 | 1.520 | 1.064 | 104.59 | 18.7 |
| 9.8 | 0.88 | 1.22 | 1.96 | -0.02 | -0.30 | 0.27 | 3.07 | 2.53 | 2.61 | -0.06 | -0.41 | 0.03 | 1.484 | 0.922 | 91.55 | 15.7 |
| 9.9 | 0.86 | 1.29 | 1.31 | -0.37 | 0.15 | 0.07 | 2.87 | 3.22 | 3.41 | -0.23 | -0.10 | 0.19 | 1.504 | 1.052 | 105.61 | 18.7 |
| 10.0 | 1.03 | 0.65 | 0.66 | -0.23 | 0.07 | 0.18 | 3.07 | 3.09 | 3.34 | -0.40 | 0.24 | -0.10 | 1.422 | 1.113 | 112.81 | 20.0 |
| 10.1 | 0.17 | 0.29 | 0.17 | -0.02 | -0.29 | 0.04 | 2.49 | 2.19 | 2.82 | -0.31 | 0.02 | 0.39 | 1.166 | 1.072 | 109.74 | 20.1 |
| 10.2 | 0.39 | 0.63 | 0.34 | 0.00 | -0.17 | -0.05 | 2.06 | 2.17 | 2.08 | -0.27 | -0.11 | 0.07 | 1.141 | 0.923 | 95.39 | 16.2 |
| 10.3 | 0.69 | 0.80 | 0.80 | 0.07 | -0.04 | -0.02 | 1.52 | 1.84 | 1.76 | -0.18 | -0.17 | 0.17 | 1.147 | 0.743 | 77.61 | 11.1 |
| 10.4 | 0.76 | 0.80 | 0.73 | 0.14 | 0.07 | -0.21 | 1.97 | 1.95 | 2.04 | -0.04 | -0.12 | -0.04 | 1.204 | 0.826 | 87.05 | 13.2 |
| 10.5 | 0.84 | 0.66 | 0.69 | -0.05 | 0.09 | 0.01 | 1.67 | 1.99 | 1.96 | -0.03 | -0.03 | -0.07 | 1.170 | 0.801 | 85.20 | 12.5 |
| 10.6 | 0.77 | 0.67 | 0.67 | -0.07 | 0.07 | -0.01 | 1.88 | 1.86 | 1.88 | -0.13 | -0.10 | 0.04 | 1.163 | 0.806 | 86.61 | 12.7 |
| 10.7 | 0.92 | 0.86 | 0.80 | -0.01 | 0.03 | 0.00 | 1.67 | 1.66 | 1.93 | -0.14 | -0.04 | -0.12 | 1.187 | 0.739 | 80.19 | 10.9 |
| 10.8 | 0.89 | 0.81 | 0.70 | 0.00 | 0.03 | 0.09 | 1.89 | 1.79 | 1.70 | -0.24 | -0.05 | 0.04 | 1.175 | 0.762 | 83.43 | 11.5 |
| 10.9 | 0.68 | 0.79 | 0.79 | 0.14 | 0.07 | 0.04 | 1.74 | 1.61 | 1.65 | -0.14 | -0.01 | 0.07 | 1.136 | 0.734 | 81.09 | 11.0 |
| 11.0 | 0.90 | 0.92 | 0.98 | 0.05 | 0.05 | 0.04 | 1.43 | 1.62 | 1.54 | 0.01 | -0.02 | 0.19 | 1.168 | 0.655 | 73.03 | 8.9 |
| 11.1 | 0.99 | 1.08 | 0.99 | -0.05 | 0.03 | -0.16 | 1.58 | 1.62 | 1.79 | -0.12 | -0.03 | 0.02 | 1.219 | 0.683 | 76.84 | 9.6 |
| 11.2 | 1.16 | 0.94 | 1.05 | 0.01 | 0.06 | -0.01 | 1.56 | 1.75 | 1.58 | -0.25 | -0.05 | 0.04 | 1.222 | 0.667 | 75.68 | 9.2 |
| 11.3 | 1.03 | 0.83 | 0.84 | 0.14 | -0.04 | -0.05 | 1.97 | 1.65 | 1.86 | -0.25 | -0.01 | 0.10 | 1.211 | 0.753 | 86.25 | 11.2 |
| 11.4 | 1.05 | 1.02 | 1.05 | 0.13 | 0.05 | -0.14 | 1.47 | 1.49 | 1.67 | -0.12 | 0.03 | 0.01 | 1.204 | 0.641 | 74.01 | 8.7 |
| 11.5 | 0.95 | 1.01 | 0.86 | 0.16 | 0.07 | -0.01 | 1.69 | 1.66 | 1.77 | -0.01 | -0.01 | -0.10 | 1.202 | 0.710 | 82.74 | 10.3 |
| 11.6 | 1.14 | 0.99 | 0.96 | 0.20 | 0.05 | 0.01 | 1.46 | 1.60 | 1.59 | -0.03 | -0.02 | 0.00 | 1.202 | 0.645 | 75.81 | 8.8 |
| 11.7 | 0.87 | 0.86 | 0.82 | 0.06 | 0.05 | -0.05 | 1.64 | 1.60 | 1.64 | 0.02 | 0.05 | 0.00 | 1.158 | 0.702 | 83.26 | 10.1 |
| 11.8 | 1.17 | 1.04 | 0.97 | 0.06 | -0.06 | -0.10 | 1.70 | 1.68 | 1.66 | 0.02 | -0.01 | -0.04 | 1.234 | 0.681 | 81.48 | 9.6 |
| 11.9 | 1.00 | 0.93 | 0.84 | 0.09 | 0.06 | 0.01 | 1.59 | 1.49 | 1.47 | -0.11 | -0.12 | -0.05 | 1.161 | 0.653 | 78.75 | 8.9 |
| 12.0 | 1.13 | 1.04 | 1.04 | 0.21 | 0.08 | 0.00 | 1.66 | 1.56 | 1.54 | 0.04 | 0.04 | -0.04 | 1.222 | 0.650 | 79.01 | 8.9 |
| 12.1 | 1.10 | 1.08 | 1.05 | 0.07 | 0.04 | -0.03 | 1.71 | 1.67 | 1.64 | 0.03 | -0.01 | -0.07 | 1.239 | 0.677 | 82.97 | 9.4 |
| 12.2 | 0.96 | 1.06 | 0.93 | 0.06 | 0.07 | 0.01 | 1.74 | 1.90 | 1.71 | 0.06 | -0.07 | -0.03 | 1.229 | 0.726 | 89.82 | 10.6 |
| 12.3 | 1.06 | 0.72 | 1.06 | 0.04 | 0.16 | 0.03 | 1.57 | 1.58 | 1.59 | 0.03 | 0.10 | 0.00 | 1.180 | 0.669 | 83.39 | 9.4 |
| 12.4 | 1.01 | 0.90 | 0.76 | 0.13 | 0.00 | -0.03 | 1.71 | 1.57 | 1.63 | 0.03 | 0.08 | 0.02 | 1.174 | 0.697 | 87.54 | 10.0 |
| 12.5 | 0.99 | 1.01 | 1.00 | 0.10 | 0.03 | 0.07 | 1.80 | 1.60 | 1.58 | 0.11 | 0.06 | -0.04 | 1.212 | 0.685 | 86.79 | 9.6 |
| 12.6 | 0.86 | 0.89 | 0.86 | 0.04 | -0.03 | 0.03 | 1.70 | 1.60 | 1.80 | 0.07 | 0.04 | -0.02 | 1.180 | 0.721 | 92.12 | 10.5 |
| 12.7 | 0.99 | 0.87 | 1.02 | -0.02 | 0.05 | -0.02 | 1.60 | 1.68 | 1.63 | 0.12 | 0.02 | 0.00 | 1.195 | 0.684 | 88.07 | 9.6 |
| 12.8 | 1.02 | 0.82 | 0.75 | 0.03 | 0.09 | 0.07 | 1.75 | 1.62 | 1.76 | 0.09 | 0.05 | -0.02 | 1.179 | 0.725 | 94.11 | 10.7 |
| 12.9 | 0.90 | 0.88 | 0.86 | 0.01 | 0.00 | -0.04 | 2.03 | 1.62 | 1.70 | 0.06 | 0.08 | -0.02 | 1.198 | 0.746 | 97.49 | 11.0 |
| 13.0 | 0.72 | 0.97 | 0.69 | -0.08 | 0.00 | 0.18 | 1.81 | 1.68 | 1.64 | 0.15 | 0.06 | 0.01 | 1.158 | 0.738 | 97.28 | 11.1 |
| 13.1 | 0.54 | 0.55 | 0.49 | -0.09 | 0.04 | 0.03 | 1.64 | 1.68 | 1.67 | 0.11 | -0.04 | 0.01 | 1.067 | 0.780 | 103.52 | 12.6 |
| 13.2 | 0.54 | 0.66 | 0.56 | -0.12 | 0.02 | 0.10 | 1.66 | 1.64 | 1.52 | 0.11 | 0.13 | 0.02 | 1.071 | 0.750 | 100.29 | 11.7 |
| 13.3 | 0.74 | 0.69 | 0.62 | -0.12 | 0.00 | 0.06 | 1.69 | 1.59 | 1.50 | -0.04 | 0.08 | 0.04 | 1.100 | 0.725 | 97.70 | 10.9 |
| 13.4 | 0.58 | 0.67 | 0.70 | -0.12 | -0.09 | -0.04 | 1.50 | 1.56 | 1.34 | 0.08 | 0.10 | 0.05 | 1.062 | 0.691 | 93.85 | 10.2 |
| 13.5 | 0.58 | 0.50 | 0.61 | -0.09 | -0.10 | 0.03 | 1.60 | 1.64 | 1.51 | 0.03 | 0.03 | -0.02 | 1.058 | 0.748 | 102.41 | 11.8 |
| 14.0 | 0.52 | 0.47 | 0.64 | -0.11 | -0.09 | 0.01 | 1.43 | 1.38 | 1.33 | -0.09 | -0.08 | 0.04 | 1.007 | 0.685 | 97.20 | 10.6 |
| 14.5 | 0.50 | 0.54 | 0.68 | 0.00 | -0.01 | -0.03 | 1.30 | 1.22 | 1.36 | -0.15 | -0.02 | 0.08 | 0.998 | 0.649 | 95.41 | 9.6 |
| 15.0 | 0.64 | 0.64 | 0.67 | 0.04 | 0.03 | -0.03 | 1.14 | 1.05 | 1.11 | -0.09 | -0.02 | -0.01 | 0.982 | 0.560 | 85.13 | 7.4 |
| 15.5 | 0.70 | 0.67 | 0.66 | 0.10 | 0.05 | -0.07 | 1.19 | 1.26 | 1.30 | -0.07 | -0.01 | -0.01 | 1.025 | 0.610 | 95.90 | 8.4 |
| 16.0 | 0.59 | 0.55 | 0.52 | 0.12 | 0.07 | -0.03 | 1.04 | 0.99 | 1.00 | -0.02 | -0.01 | -0.01 | 0.923 | 0.547 | 88.71 | 7.8 |
| 16.5 | 0.65 | 0.64 | 0.59 | 0.09 | 0.05 | 0.05 | 0.99 | 0.91 | 0.93 | 0.05 | 0.05 | -0.01 | 0.937 | 0.503 | 84.09 | 6.5 |
| 17.0 | 0.41 | 0.59 | 0.53 | -0.04 | 0.03 | -0.03 | 1.05 | 0.96 | 0.97 | 0.16 | 0.03 | 0.02 | 0.902 | 0.549 | 94.61 | 7.9 |
| 17.5 | 0.57 | 0.70 | 0.67 | 0.00 | -0.02 | -0.02 | 0.84 | 0.84 | 0.94 | 0.03 | 0.02 | 0.01 | 0.931 | 0.469 | 83.27 | 5.7 |
| 18.0 | 0.65 | 0.63 | 0.61 | -0.01 | 0.01 | 0.03 | 0.83 | 0.90 | 0.90 | 0.01 | 0.02 | 0.01 | 0.924 | 0.475 | 86.60 | 5.9 |
| 18.5 | 0.70 | 0.57 | 0.61 | 0.02 | -0.02 | -0.07 | 0.91 | 0.86 | 0.86 | 0.01 | 0.01 | -0.07 | 0.925 | 0.475 | 89.16 | 6.0 |
| 19.0 | 0.64 | 0.66 | 0.57 | -0.02 | 0.02 | -0.01 | 0.93 | 0.88 | 0.88 | 0.01 | 0.01 | -0.10 | 0.926 | 0.483 | 93.03 | 6.1 |
| 19.5 | 0.56 | 0.58 | 0.55 | -0.02 | -0.01 | 0.06 | 0.92 | 0.98 | 0.89 | 0.03 | 0.03 | -0.07 | 0.908 | 0.513 | 101.42 | 7.0 |
| 20.0 | 0.59 | 0.58 | 0.57 | 0.03 | -0.02 | 0.07 | 0.87 | 0.84 | 0.85 | -0.02 | 0.05 | -0.03 | 0.895 | 0.475 | 96.21 | 6.2 |
| 20.5 | 0.44 | 0.43 | 0.48 | -0.02 | -0.02 | 0.05 | 0.79 | 0.80 | 0.75 | 0.06 | 0.03 | 0.02 | 0.822 | 0.474 | 98.44 | 7.3 |
| 21.0 | 0.42 | 0.45 | 0.46 | -0.06 | 0.00 | 0.02 | 0.69 | 0.75 | 0.75 | 0.02 | -0.01 | 0.05 | 0.805 | 0.452 | 96.29 | 7.1 |
| 21.5 | 0.48 | 0.47 | 0.47 | 0.00 | 0.00 | 0.01 | 0.68 | 0.72 | 0.65 | 0.00 | 0.00 | 0.01 | 0.807 | 0.422 | 91.98 | 6.3 |
| 22.0 | 0.63 | 0.52 | 0.36 | -0.08 | 0.01 | -0.05 | 0.86 | 0.84 | 1.02 | -0.14 | 0.04 | 0.28 | 0.878 | 0.517 | 115.33 | 7.6 |
| 22.5 | 0.46 | 0.46 | 0.45 | -0.02 | 0.00 | -0.01 | 0.56 | 0.58 | 0.59 | -0.01 | 0.00 | 0.00 | 0.772 | 0.372 | 84.95 | 5.8 |
| 23.0 | 0.44 | 0.37 | 0.43 | 0.00 | -0.04 | -0.03 | 0.65 | 0.64 | 0.62 | 0.03 | 0.00 | 0.01 | 0.764 | 0.415 | 96.63 | 7.0 |
| 23.5 | 0.37 | 0.42 | 0.42 | 0.03 | -0.01 | 0.01 | 0.51 | 0.53 | 0.53 | 0.01 | -0.01 | -0.02 | 0.730 | 0.357 | 85.06 | 6.5 |
| 24.0 | 0.48 | 0.47 | 0.48 | 0.01 | 0.02 | 0.02 | 0.47 | 0.49 | 0.49 | 0.00 | 0.00 | 0.00 | 0.761 | 0.316 | 76.90 | 4.9 |
| 24.5 | 0.47 | 0.43 | 0.49 | -0.02 | 0.01 | 0.01 | 0.43 | 0.44 | 0.45 | 0.01 | 0.00 | 0.01 | 0.742 | 0.296 | 73.40 | 5.0 |
| 25.0 | 0.48 | 0.49 | 0.49 | -0.01 | -0.01 | 0.00 | 0.41 | 0.40 | 0.42 | 0.00 | 0.00 | -0.01 | 0.750 | 0.273 | 69.12 | 4.4 |

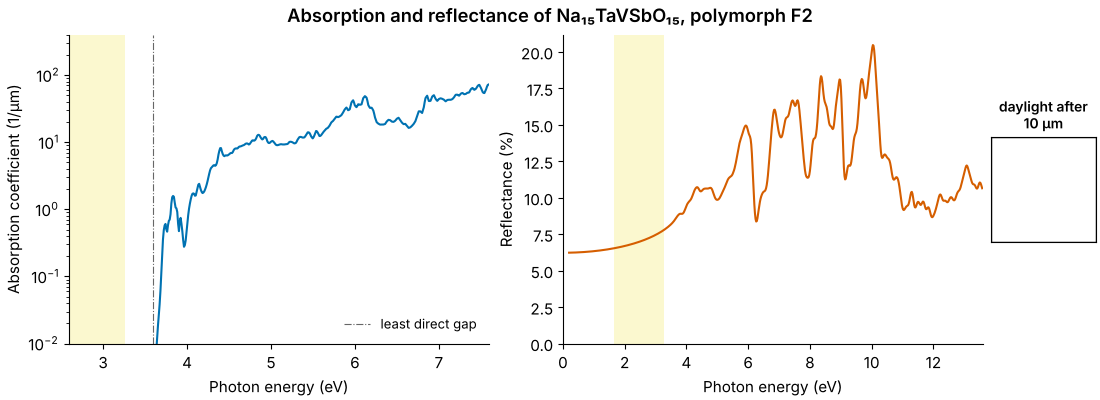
The absorption coefficient of the mean permittivity (left), and the reflectance face on as a mean over polarisations, smoothed by 0.05 eV (middle), moved up by 1.15 eV to HSE06's gap. Yellow marks the visible range. The square is the colour of daylight after 10 µm of the crystal, with no loss to reflection.

Daylight that has passed 10 µm of the crystal has the CIELAB coordinates L* 100, a* 0, b* 0, which is colourless. With no shift it has L* 98, a* -24, b* 103, which is yellow. Daylight and the eye are the CIE's standards, D65 and the observer of 1931. Excitons, which are left out, absorb below the gap, and so could colour it.

These are the most prominent peaks of the mean ε₂ between bands below 14 eV, after smoothing by 0.1 eV. The shares are those of the transitions within 0.25 eV of each, by the shells on which they start and end.

| Energy (eV) | ε₂ | Largest shares |
| --- | --- | --- |
| 6.02 | 2.28 | O p → V d 58% and O p → O p 23% |
| 7.44 | 3.04 | O p → Ta d 30%, O p → O p 26% and O p → V d 19% |
| 8.38 | 3.22 | O p → V d 25%, O p → O p 24% and O p → Ta d 15% |
| 9.66 | 3.05 | O p → O p 25%, O p → Ta d 16% and O p → V d 11% |

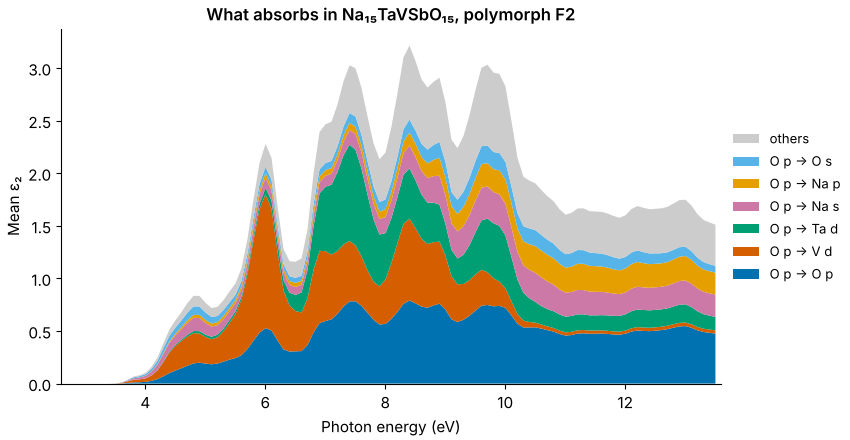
The mean ε₂, moved up by 1.15 eV to HSE06's gap, smoothed by 0.1 eV and split by the shells on which its transitions start and end. The shares are those at the coarser mesh's points, by the states' weights in the atoms' spheres.

#### Energy loss and films

A fast electron loses energy in proportion to −Im(1/ε), which peaks at a plasmon, where ε₁ passes through zero. A peak at which ε₁ stays far from zero comes from transitions between bands, and the main plasmon can lie above the range shown. Local fields, which are left out, move such peaks, and transitions above 30 eV count here only by their static part. The curve is highest near the end of its range, and isn't reliable there, since local fields can damp such a rise strongly and the calculated bands are running out.

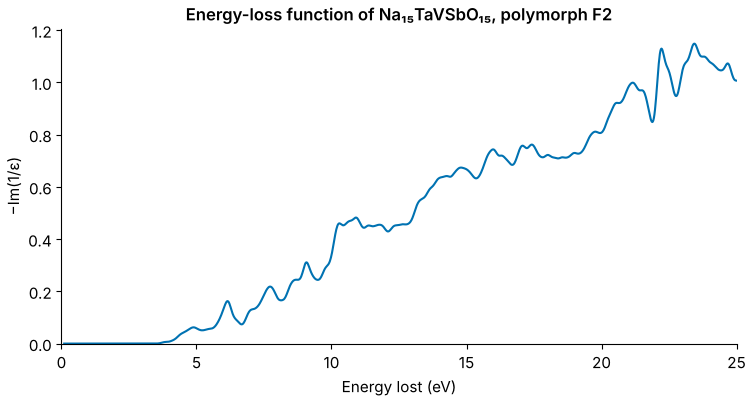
The loss function of the mean permittivity, as fast electrons would see it at small angles, moved up by 1.15 eV to HSE06's gap, smoothed by 0.1 eV.

| Peak (eV) | −Im(1/ε) | ε₁ there | ε₂ there |
| --- | --- | --- | --- |
| 21.16 | 1.00 | 0.44 | 0.72 |
| 22.22 | 1.13 | 0.39 | 0.59 |
| 23.44 | 1.15 | 0.42 | 0.53 |

A free-standing film of thickness d passes the share |(1 − r²) e^(iδ) / (1 − r² e^(2iδ))|² of the light, with r = (√ε − 1)/(√ε + 1) and δ = 2π √ε d/λ. The table gives it in %, for the mean permittivity.

| Wavelength (nm) | 50 nm | 200 nm | 1000 nm |
| --- | --- | --- | --- |
| 193 | 31.2 | 1.2 | 0.0 |
| 248 | 51.4 | 10.9 | 0.0 |
| 355 | 72.1 | 99.7 | 93.5 |
| 405 | 74.8 | 83.8 | 79.3 |
| 486 | 79.2 | 76.7 | 97.7 |
| 589 | 83.8 | 93.6 | 88.7 |
| 656 | 86.2 | 99.7 | 93.0 |
| 1064 | 93.8 | 80.3 | 94.4 |
| 1550 | 96.9 | 78.5 | 94.1 |
| 2500 | 98.8 | 86.4 | 82.4 |

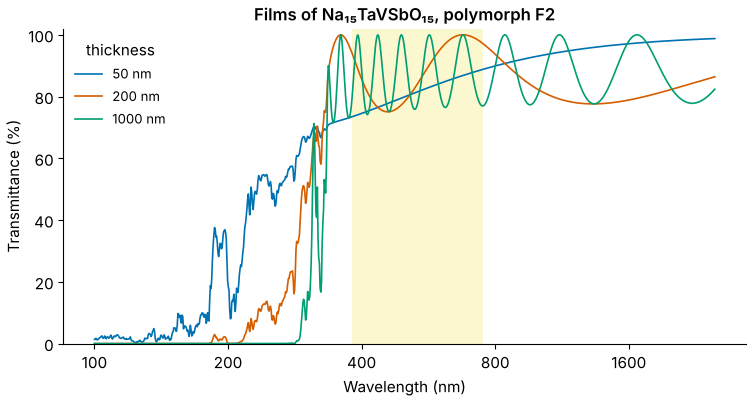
The transmittance of free-standing films of fine grains, with their interference fringes, moved up by 1.15 eV to HSE06's gap. Yellow marks the visible range.

#### Refractive index

Under the gap the principal indices are the roots of the tensor's eigenvalues, and the birefringence is the greatest less the least. The lattice's part, which lowers the index in the infrared, is left out.

| Wavelength (nm) | Least | Middle | Greatest | Mean | Birefringence |
| --- | --- | --- | --- | --- | --- |
| 355 | 1.766 | 1.809 | 1.824 | 1.800 | 0.058 |
| 405 | 1.728 | 1.763 | 1.776 | 1.756 | 0.048 |
| 486 | 1.698 | 1.729 | 1.740 | 1.722 | 0.042 |
| 589 | 1.679 | 1.708 | 1.718 | 1.702 | 0.039 |
| 656 | 1.672 | 1.700 | 1.710 | 1.694 | 0.038 |
| 1064 | 1.655 | 1.681 | 1.690 | 1.676 | 0.035 |
| 1550 | 1.650 | 1.675 | 1.685 | 1.670 | 0.034 |
| 2500 | 1.647 | 1.672 | 1.681 | 1.667 | 0.034 |
| 5000 | 1.646 | 1.671 | 1.680 | 1.666 | 0.034 |

The Abbe number is (n₅₈₉ − 1)/(n₄₈₆ − n₆₅₆) = 0.7018/0.02816 = 25. Infrared phonons and excitons, which are missing, would both lower it.

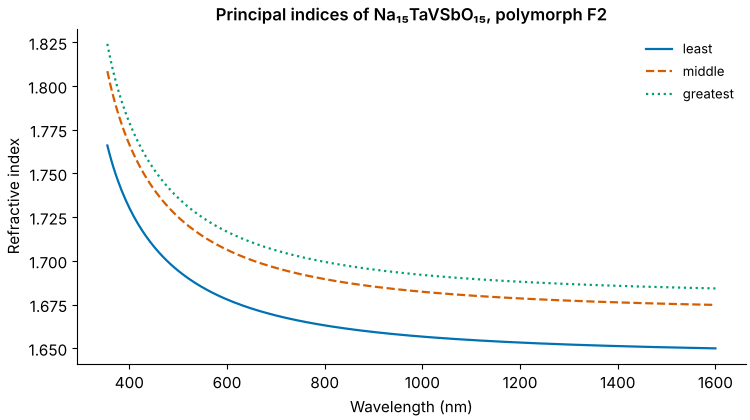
The three principal refractive indices where the crystal doesn't absorb by direct transitions, moved up by 1.15 eV to HSE06's gap. The lattice's part is left out.

Up to 2.69 eV the mean permittivity fits Sellmeier's form n² = 1.8330 + 0.9398 λ²/(λ² − 0.04031), with λ in µm, and misses by 8.7e-05 as a root mean square. From it come the group index, n − λ dn/dλ, and the dispersion of the group velocity, λ³/(2πc²) d²n/dλ². The lattice's part, which turns the dispersion negative in the infrared, is left out.

| Wavelength (nm) | Index | Group index | Dispersion (fs²/mm) |
| --- | --- | --- | --- |
| 486 | 1.722 | 1.858 | 436 |
| 589 | 1.702 | 1.784 | 298 |
| 656 | 1.694 | 1.757 | 248 |
| 1064 | 1.676 | 1.697 | 127 |
| 1550 | 1.670 | 1.680 | 82 |
| 2500 | 1.667 | 1.671 | 49 |

#### Excitons

The gap is indirect, so this is the exciton between the two band edges, and not the one that light makes directly. The band structure's run gave the edges' curvatures along x, y and z, as inverse masses in units of the free electron's: 0.278, 0.037, 0.016 for holes and 1.701, 1.438, 1.554 for electrons. Their means are 0.110 and 1.564, so the reduced mass is μ = 1/(0.110 + 1.564) = 0.597. With the electronic permittivity ε = 2.77, the hydrogen model binds an exciton by 13.606 eV × μ/ε² = 1057 meV, at a radius of 0.529 Å × ε/μ = 2.5 Å. That radius is under 8 Å, the least at which the model is trusted here, so the number only says that the exciton is tightly bound.

#### As a solar absorber

A film of thickness d with a mirror behind it absorbs the share 1 − exp(−2αd) of each energy in the standard spectrum AM1.5G (ASTM G173, 1000 W/m²), which gives its short-circuit current J. Its dark current is taken as the emission of a perfect absorber with its gap of 3.5522 eV, without spin–orbit coupling, at 300 K: J₀ = 2πq (kT)³ (x² + 2x + 2) exp(−x)/(h³c²) = 1.11e-53 mA/cm², with q the electron's charge and x the gap over kT. So a weak edge lowers the current, and isn't allowed to raise the open-circuit voltage, V = kT ln(J/J₀ + 1)/q. The efficiency is the greatest power on the diode's curve, J × V × the fill factor, over the sunlight's. All the sunlight above the gap would give 0.4 mA/cm² and 1.1%, which is Shockley and Queisser's limit. Defects, reflection and transport are left out.

| Thickness (nm) | J (mA/cm²) | Share of the light above the gap (%) | V (V) | Fill factor | Efficiency (%) |
| --- | --- | --- | --- | --- | --- |
| 50 | 0.01 | 4 | 3.040 | 0.951 | 0.0 |
| 100 | 0.02 | 7 | 3.057 | 0.952 | 0.1 |
| 200 | 0.05 | 13 | 3.072 | 0.952 | 0.1 |
| 500 | 0.09 | 25 | 3.090 | 0.952 | 0.3 |
| 1000 | 0.13 | 38 | 3.100 | 0.952 | 0.4 |
| 2000 | 0.17 | 48 | 3.107 | 0.952 | 0.5 |
| 5000 | 0.20 | 57 | 3.111 | 0.952 | 0.6 |

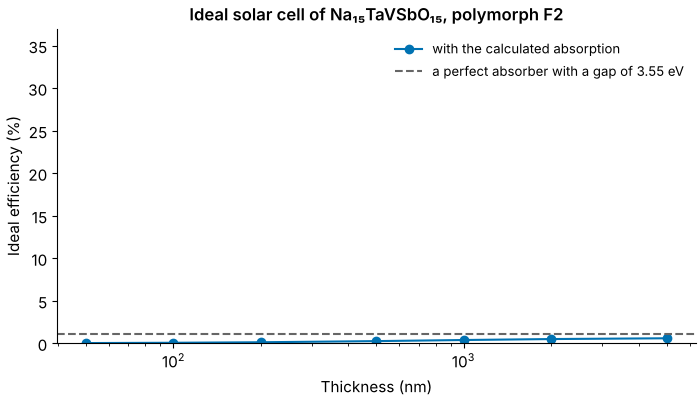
An ideal solar cell's efficiency against the film's thickness, with two passes of the light and a perfect absorber's dark current.

#### Error bars

Each value was found again from the coarser mesh's spectrum, and with the gap raised by its own error bar. Its error bar is the root of the sum of the two changes' squares. That covers the sampling of the Brillouin zone alone. The last column has each value with r²SCAN+rVV10's own gap, and so shows how much it hangs on the functional. Neither covers excitons, local fields or the lattice's motion.

|  | Finer mesh | Coarser mesh | Gap raised by its error bar | ± | With no shift |
| --- | --- | --- | --- | --- | --- |
| Mean electronic permittivity after the shift | 2.773 | 2.771 | 2.772 | 0.002 | 3.034 |
| Least principal permittivity | 2.709 | 2.705 | 2.707 | 0.003 | 2.952 |
| Greatest principal permittivity | 2.820 | 2.821 | 2.819 | 0.001 | 3.095 |
| Mean index at 589 nm | 1.7018 | 1.7013 | 1.7013 | 0.0006 | 1.8123 |
| Birefringence at 589 nm without local fields | 0.0390 | 0.0401 | 0.0389 | 0.0011 | 0.0542 |
| Abbe number | 24.9 | 24.8 | 25.0 | 0.1 | – |
| Energy at which absorption first reaches 1 per µm (eV) | 3.807 | 3.807 | 3.813 | 0.006 | 2.665 |
| Absorption 0.5 eV above the least direct gap (1/µm) | 1.61 | 2.14 | 1.51 | 0.54 | 1.06 |
| Absorption 1 eV above the least direct gap (1/µm) | 8.06 | 5.85 | 7.79 | 2.22 | 5.73 |
| Ideal solar efficiency of a 500 nm film (%) | 0.27 | 0.27 | 0.25 | 0.01 | 6.50 |
| Ideal solar efficiency of a 2 µm film (%) | 0.51 | 0.54 | 0.48 | 0.04 | 9.76 |
| Solar limit of a perfect absorber with the same gap (%) | 1.07 | 1.07 | 1.04 | 0.02 | 14.54 |
| Reflectance at 589 nm (%) | 6.75 | 6.74 | 6.74 | 0.01 | 8.34 |

The error bar of HSE06's gaps is the 0.0061 eV between its two meshes, and covers the mesh alone.

#### Limits

The shift rests on HSE06. Another hybrid can give another gap, which the error bars don't cover.

The exciton's radius is too small for the hydrogen model, so its binding is only a rough size.

Local fields differ between the axes, so they can change the birefringence by far more than its error bar here. A self-consistent response to a field includes them, and this spectrum doesn't.



Further known sources of error: the limited number of empty bands.

## Carrier masses of Na15TaVSbO15 (F2)

The bands are VASP's, in r²SCAN, with a Hubbard U where the polymorph has one.

The values are those of state F2-1, which stands for the polymorph.

### The bands

The cell, in Å, is the one relaxed in r²SCAN+rVV10, with 33 atoms. Tensors below are in its Cartesian frame, directions in square brackets are the nearest short multiples of its vectors, within 8°, and k-points are fractions of its reciprocal vectors.

```
    5.7102     0.0093    -0.0006
    2.5512     9.2986    -0.0059
    2.7768     4.0815     8.3165
```

The density was found in r²SCAN without spin–orbit coupling, in VASP, with plane waves to 500 eV on a 5×3×3 mesh. rVV10, which serves the forces, is left out.

VASP printed these iterations, with the energy, its change and the residuals:

```
       N       E                     dE             d eps       ncg     rms          rms(c)
DAV:   1    -0.304368094663E+03   -0.30437E+03   -0.71688E+00 10440   0.278E+01    0.380E+01
DAV:   2    -0.303937836744E+03    0.43026E+00   -0.34897E+00 11410   0.246E+01    0.244E+01
DAV:   3    -0.304613940418E+03   -0.67610E+00   -0.47948E+00 11940   0.284E+01    0.167E+01
DAV:   4    -0.303023217295E+03    0.15907E+01   -0.12423E+00 11230   0.104E+01    0.230E+00
DAV:   5    -0.302982459407E+03    0.40758E-01   -0.28577E-01 12560   0.290E+00    0.821E-01
DAV:   6    -0.302979782006E+03    0.26774E-02   -0.18106E-02 12430   0.830E-01    0.392E-01
DAV:   7    -0.302979641632E+03    0.14037E-03   -0.10978E-03 11350   0.223E-01    0.219E-01
DAV:   8    -0.302979581964E+03    0.59668E-04   -0.30109E-04  8860   0.147E-01    0.846E-02
DAV:   9    -0.302979557794E+03    0.24170E-04   -0.87679E-05  6120   0.103E-01    0.330E-02
DAV:  10    -0.302979557876E+03   -0.81283E-07   -0.53933E-05  5130   0.900E-02
   1 F= -.30297956E+03 E0= -.30297956E+03  d E =-.263916E-14
```

Transport needs the bands' slopes within a few kT of each edge, which a uniform mesh smooths over where a valley is narrow. So the levels were found on an 8×6×6 mesh, and its spacing was then halved, up to three times, wherever a band bends sharply near an edge. That gave 155 distinct k-points, 148 of them on the uniform mesh. 15 valence and 5 conduction bands come within 1.2 eV of the edges, and BoltzTraP2 fitted each by a Fourier series that reaches 92 Å in real space. The density, the levels and the fit took 1659 s on 60 CPUs (Intel Xeon).

These are the levels in eV that VASP returned at those k-points, beginning with the nearest to either edge. V1 is the highest valence level and C1 the lowest conduction level.

| k | V3 | V2 | V1 | C1 | C2 | C3 |
| --- | --- | --- | --- | --- | --- | --- |
| (0.5, 0.5, 0.5) | 1.7647 | 1.8105 | 1.8624 | 4.4183 | 4.5049 | 5.4794 |
| (0, 0, 0) | 1.6991 | 1.7758 | 1.8178 | 4.3458 | 4.3597 | 4.5555 |
| (0.5, 0.5, 0.333) | 1.7571 | 1.8070 | 1.8604 | 4.4183 | 4.5040 | 5.4691 |
| (0, 0.5, 0) | 1.6668 | 1.7679 | 1.8094 | 4.3486 | 4.4953 | 4.9073 |
| (0, 0.333, −0.167) | 1.6648 | 1.7654 | 1.8106 | 4.3490 | 4.4912 | 4.8458 |
| (0.5, 0.333, 0.5) | 1.7570 | 1.8105 | 1.8586 | 4.4158 | 4.5046 | 5.4731 |
| (0, 0.5, 0.167) | 1.6627 | 1.7681 | 1.8090 | 4.3496 | 4.4779 | 4.9407 |
| (0, 0.333, 0) | 1.6748 | 1.7701 | 1.8112 | 4.3502 | 4.4848 | 4.7233 |
| (0, 0.333, −0.333) | 1.6529 | 1.7636 | 1.8101 | 4.3502 | 4.4719 | 5.0227 |
| (0.5, 0.333, 0.333) | 1.7601 | 1.8052 | 1.8577 | 4.4200 | 4.5025 | 5.4730 |
| (0.5, 0.5, 0.167) | 1.7404 | 1.7994 | 1.8574 | 4.4180 | 4.5021 | 5.4541 |
| (0, 0.167, −0.167) | 1.6779 | 1.7671 | 1.8144 | 4.3512 | 4.4852 | 4.6388 |
| (0, 0.167, −0.333) | 1.6608 | 1.7605 | 1.8136 | 4.3513 | 4.4870 | 4.8473 |
| (0, 0.5, 0.333) | 1.6538 | 1.7679 | 1.8092 | 4.3513 | 4.4563 | 5.0321 |
| (0, 0.5, 0.5) | 1.6489 | 1.7675 | 1.8100 | 4.3520 | 4.4501 | 5.1222 |
| (0.5, 0.5, 0) | 1.7311 | 1.7955 | 1.8561 | 4.4175 | 4.5011 | 5.4478 |
| (0, 0.333, 0.5) | 1.6517 | 1.7657 | 1.8107 | 4.3522 | 4.4573 | 5.0286 |
| (0.5, 0.333, −0.333) | 1.7434 | 1.8080 | 1.8558 | 4.4138 | 4.5042 | 5.4607 |
| (0, 0.083, 0) | 1.6969 | 1.7754 | 1.8171 | 4.3524 | 4.3709 | 4.5596 |
| (0, 0.167, 0.5) | 1.6566 | 1.7610 | 1.8136 | 4.3527 | 4.4753 | 4.9297 |
| (0, 0.333, 0.167) | 1.6743 | 1.7722 | 1.8115 | 4.3527 | 4.4523 | 4.7372 |
| (0, 0, 0.083) | 1.6965 | 1.7748 | 1.8176 | 4.3527 | 4.3727 | 4.5585 |
| (0, 0, 0.5) | 1.6588 | 1.7581 | 1.8154 | 4.3531 | 4.4868 | 4.8911 |
| (0, 0.167, 0) | 1.6910 | 1.7741 | 1.8155 | 4.3531 | 4.4153 | 4.5774 |
| (0, 0.333, 0.333) | 1.6630 | 1.7697 | 1.8117 | 4.3534 | 4.4481 | 4.8565 |
| (0.5, 0.333, 0.167) | 1.7488 | 1.7977 | 1.8547 | 4.4219 | 4.5002 | 5.4595 |
| (0, 0, 0.333) | 1.6693 | 1.7627 | 1.8159 | 4.3535 | 4.4827 | 4.7332 |
| (0, 0, 0.167) | 1.6893 | 1.7716 | 1.8171 | 4.3541 | 4.4212 | 4.5747 |
| (0.062, 0, 0.083) | 1.7031 | 1.7754 | 1.8175 | 4.3541 | 4.3897 | 4.5683 |
| (0, 0.083, 0.083) | 1.6962 | 1.7753 | 1.8172 | 4.3544 | 4.3704 | 4.5653 |
| (0, 0.167, 0.333) | 1.6707 | 1.7677 | 1.8146 | 4.3547 | 4.4569 | 4.7421 |
| (0.5, 0.333, −0.167) | 1.7313 | 1.7997 | 1.8532 | 4.4154 | 4.5017 | 5.4511 |
| (0.5, 0.333, 0) | 1.7338 | 1.7948 | 1.8529 | 4.4194 | 4.4999 | 5.4502 |
| (0, 0.167, 0.167) | 1.6878 | 1.7739 | 1.8156 | 4.3554 | 4.4104 | 4.6081 |
| (0.062, 0, 0) | 1.7040 | 1.7754 | 1.8173 | 4.3558 | 4.3825 | 4.5622 |
| (0.062, 0.083, 0.083) | 1.7034 | 1.7761 | 1.8183 | 4.3566 | 4.3835 | 4.5664 |
| (0.5, 0.167, 0.5) | 1.7410 | 1.8096 | 1.8513 | 4.4109 | 4.5041 | 5.4638 |
| (0.5, 0.167, 0.333) | 1.7496 | 1.8039 | 1.8509 | 4.4169 | 4.5014 | 5.4669 |
| (0.062, 0.083, 0) | 1.7026 | 1.7749 | 1.8180 | 4.3573 | 4.3940 | 4.5590 |
| (0.125, −0.333, 0.167) | 1.6923 | 1.7676 | 1.8089 | 4.3576 | 4.4937 | 4.9801 |
| (0.125, −0.167, 0.333) | 1.6897 | 1.7640 | 1.8106 | 4.3577 | 4.4902 | 4.9402 |
| (0.125, −0.167, 0.167) | 1.7028 | 1.7687 | 1.8112 | 4.3578 | 4.4850 | 4.7727 |
| (0.125, −0.333, 0.333) | 1.6849 | 1.7686 | 1.8084 | 4.3591 | 4.4829 | 5.0935 |
| (0.5, 0.167, 0.167) | 1.7490 | 1.7956 | 1.8489 | 4.4234 | 4.4979 | 5.4596 |
| (0.5, 0.167, −0.333) | 1.7320 | 1.8066 | 1.8489 | 4.4108 | 4.5031 | 5.4574 |
| (0.5, 0, 0.5) | 1.7326 | 1.8086 | 1.8479 | 4.4084 | 4.5040 | 5.4603 |
| (0.5, 0.167, 0) | 1.7394 | 1.7925 | 1.8471 | 4.4230 | 4.4971 | 5.4527 |
| (0.125, 0, 0.167) | 1.7141 | 1.7735 | 1.8169 | 4.3611 | 4.4545 | 4.6413 |
| (0.125, 0, 0.333) | 1.6981 | 1.7656 | 1.8167 | 4.3611 | 4.4803 | 4.7965 |
| (0.125, 0.5, 0.167) | 1.6929 | 1.7720 | 1.8114 | 4.3611 | 4.4897 | 4.9163 |
| (0.5, 0.167, −0.167) | 1.7310 | 1.7979 | 1.8469 | 4.4166 | 4.4995 | 5.4530 |
| (0.5, 0, 0.333) | 1.7353 | 1.8042 | 1.8467 | 4.4123 | 4.5018 | 5.4600 |
| (0.125, −0.333, 0) | 1.6961 | 1.7670 | 1.8081 | 4.3617 | 4.4800 | 4.9166 |
| (0.375, 0.333, 0.333) | 1.7607 | 1.8060 | 1.8463 | 4.4147 | 4.4973 | 5.2907 |
| (0.125, 0.5, 0) | 1.6912 | 1.7657 | 1.8104 | 4.3619 | 4.4892 | 4.9771 |
| (0.125, −0.167, 0.5) | 1.6821 | 1.7628 | 1.8097 | 4.3619 | 4.4812 | 5.0644 |
| (0.375, 0.333, 0.5) | 1.7573 | 1.8033 | 1.8455 | 4.4101 | 4.4955 | 5.3943 |
| (0.5, 0, 0.167) | 1.7401 | 1.7952 | 1.8451 | 4.4206 | 4.4976 | 5.4560 |
| (0.125, 0, 0.5) | 1.6856 | 1.7584 | 1.8157 | 4.3632 | 4.4842 | 4.9801 |
| (0.5, 0, 0) | 1.7420 | 1.7909 | 1.8447 | 4.4250 | 4.4955 | 5.4526 |
| (0.125, −0.167, 0) | 1.7093 | 1.7713 | 1.8106 | 4.3638 | 4.4621 | 4.7082 |
| (0.375, 0.333, 0.167) | 1.7522 | 1.8000 | 1.8440 | 4.4184 | 4.4963 | 5.2717 |
| (0.125, −0.333, 0.5) | 1.6795 | 1.7689 | 1.8081 | 4.3642 | 4.4666 | 5.1667 |
| (0.125, 0.5, 0.333) | 1.6890 | 1.7743 | 1.8119 | 4.3643 | 4.4683 | 4.9732 |
| (0.125, 0.333, 0) | 1.6994 | 1.7685 | 1.8154 | 4.3650 | 4.4925 | 4.7573 |
| (0.375, 0.333, −0.333) | 1.7455 | 1.7935 | 1.8429 | 4.4092 | 4.4928 | 5.4478 |
| (0.375, 0.5, 0.333) | 1.7579 | 1.8067 | 1.8424 | 4.4142 | 4.4979 | 5.3091 |
| (0.375, 0.5, 0.5) | 1.7651 | 1.8027 | 1.8424 | 4.4140 | 4.4944 | 5.3731 |
| (0.125, 0.5, −0.167) | 1.6842 | 1.7632 | 1.8097 | 4.3661 | 4.4681 | 5.1095 |
| (0.125, 0.333, −0.167) | 1.6876 | 1.7601 | 1.8148 | 4.3662 | 4.4795 | 4.9281 |
| (0.125, 0.333, 0.167) | 1.7045 | 1.7765 | 1.8168 | 4.3665 | 4.4725 | 4.7201 |
| (0.375, 0.333, 0) | 1.7392 | 1.7908 | 1.8416 | 4.4169 | 4.4933 | 5.3265 |
| (0.125, 0, −0.333) | 1.6888 | 1.7599 | 1.8146 | 4.3666 | 4.4845 | 4.8988 |
| (0.125, 0, 0) | 1.7177 | 1.7736 | 1.8159 | 4.3668 | 4.4440 | 4.6035 |
| (0.375, 0.333, −0.167) | 1.7357 | 1.7874 | 1.8413 | 4.4123 | 4.4916 | 5.3957 |
| (0.125, −0.167, −0.333) | 1.6873 | 1.7665 | 1.8094 | 4.3671 | 4.4726 | 4.9378 |
| (0.125, 0.167, 0.333) | 1.7026 | 1.7715 | 1.8203 | 4.3672 | 4.4577 | 4.7540 |
| (0.125, 0.167, 0.5) | 1.6871 | 1.7613 | 1.8194 | 4.3672 | 4.4700 | 4.9585 |
| (0.125, 0.167, −0.333) | 1.6847 | 1.7566 | 1.8180 | 4.3673 | 4.4782 | 4.9653 |
| (0.375, 0.167, 0.333) | 1.7519 | 1.8056 | 1.8406 | 4.4091 | 4.4972 | 5.3353 |
| (0.125, 0.167, 0.167) | 1.7152 | 1.7769 | 1.8200 | 4.3677 | 4.4421 | 4.6256 |
| (0.125, −0.333, −0.167) | 1.6908 | 1.7681 | 1.8075 | 4.3677 | 4.4608 | 4.9489 |
| (0.125, 0.167, −0.167) | 1.6980 | 1.7620 | 1.8175 | 4.3678 | 4.4884 | 4.7520 |
| (0.125, 0.167, 0) | 1.7129 | 1.7721 | 1.8184 | 4.3682 | 4.4728 | 4.6084 |
| (0.125, 0.5, 0.5) | 1.6813 | 1.7713 | 1.8120 | 4.3683 | 4.4545 | 5.1095 |
| (0.375, 0.5, −0.333) | 1.7586 | 1.7930 | 1.8398 | 4.4131 | 4.4911 | 5.4500 |
| (0.125, 0.333, −0.333) | 1.6797 | 1.7604 | 1.8155 | 4.3685 | 4.4630 | 5.0894 |
| (0.125, −0.333, −0.333) | 1.6818 | 1.7690 | 1.8080 | 4.3685 | 4.4580 | 5.0710 |
| (0.375, 0.5, 0.167) | 1.7439 | 1.8010 | 1.8396 | 4.4134 | 4.4974 | 5.3189 |
| (0.375, 0.167, 0.167) | 1.7537 | 1.7990 | 1.8394 | 4.4174 | 4.4950 | 5.2798 |
| (0.125, 0, −0.167) | 1.7050 | 1.7673 | 1.8147 | 4.3691 | 4.4782 | 4.6875 |
| (0.125, 0.333, 0.333) | 1.6984 | 1.7756 | 1.8177 | 4.3691 | 4.4544 | 4.8204 |
| (0.125, −0.167, −0.167) | 1.7013 | 1.7702 | 1.8098 | 4.3691 | 4.4619 | 4.7656 |
| (0.125, 0.5, −0.333) | 1.6783 | 1.7665 | 1.8106 | 4.3693 | 4.4541 | 5.1986 |
| (0.375, 0.167, 0.5) | 1.7433 | 1.8035 | 1.8388 | 4.4048 | 4.4964 | 5.4560 |
| (0.125, 0.333, 0.5) | 1.6854 | 1.7680 | 1.8170 | 4.3698 | 4.4549 | 5.0057 |
| (0.375, 0.5, −0.167) | 1.7437 | 1.7872 | 1.8379 | 4.4120 | 4.4907 | 5.4300 |
| (0.375, 0.5, 0) | 1.7359 | 1.7911 | 1.8378 | 4.4121 | 4.4934 | 5.3748 |
| (0.375, 0.167, 0) | 1.7456 | 1.7906 | 1.8368 | 4.4207 | 4.4917 | 5.3108 |
| (0.375, 0.167, −0.333) | 1.7363 | 1.7938 | 1.8365 | 4.4080 | 4.4931 | 5.4293 |
| (0.375, 0.167, −0.167) | 1.7368 | 1.7876 | 1.8356 | 4.4155 | 4.4906 | 5.3763 |
| (0.375, −0.333, 0.5) | 1.7593 | 1.8025 | 1.8332 | 4.4123 | 4.4945 | 5.3877 |
| (0.375, −0.333, 0.333) | 1.7464 | 1.8069 | 1.8328 | 4.4083 | 4.4987 | 5.3619 |
| (0.375, 0, 0.333) | 1.7397 | 1.8056 | 1.8313 | 4.4034 | 4.4980 | 5.4296 |
| (0.375, −0.333, −0.333) | 1.7626 | 1.7926 | 1.8310 | 4.4160 | 4.4894 | 5.4391 |
| (0.375, 0, 0.167) | 1.7462 | 1.7986 | 1.8309 | 4.4115 | 4.4946 | 5.3543 |
| (0.375, −0.333, 0.167) | 1.7364 | 1.8011 | 1.8303 | 4.4077 | 4.4970 | 5.3845 |
| (0.375, 0, 0.5) | 1.7371 | 1.8032 | 1.8295 | 4.4032 | 4.4966 | 5.4458 |
| (0.375, −0.333, −0.167) | 1.7522 | 1.7874 | 1.8291 | 4.4153 | 4.4884 | 5.4493 |
| (0.375, 0, 0) | 1.7484 | 1.7902 | 1.8290 | 4.4196 | 4.4900 | 5.3484 |
| (0.375, −0.333, 0) | 1.7390 | 1.7911 | 1.8290 | 4.4111 | 4.4919 | 5.4227 |
| (0.375, 0, −0.333) | 1.7406 | 1.7933 | 1.8276 | 4.4105 | 4.4918 | 5.4220 |
| (0.375, −0.167, 0.333) | 1.7370 | 1.8063 | 1.8275 | 4.4031 | 4.4988 | 5.4181 |
| (0.375, 0, −0.167) | 1.7455 | 1.7874 | 1.8273 | 4.4188 | 4.4886 | 5.3879 |
| (0.375, −0.167, 0.5) | 1.7455 | 1.8028 | 1.8268 | 4.4068 | 4.4957 | 5.4155 |
| (0.25, −0.167, 0.333) | 1.7366 | 1.7759 | 1.8098 | 4.3818 | 4.4915 | 5.2183 |
| (0.375, −0.167, 0.167) | 1.7372 | 1.7998 | 1.8263 | 4.4068 | 4.4957 | 5.4253 |
| (0.25, 0.333, 0.5) | 1.7432 | 1.7746 | 1.8262 | 4.3947 | 4.4731 | 5.1421 |
| (0.25, 0.333, 0.333) | 1.7488 | 1.7858 | 1.8257 | 4.3960 | 4.4804 | 4.9805 |
| (0.25, 0, 0.333) | 1.7402 | 1.7778 | 1.8169 | 4.3825 | 4.4888 | 5.0661 |
| (0.25, 0.167, 0.333) | 1.7471 | 1.7819 | 1.8254 | 4.3894 | 4.4830 | 4.9726 |
| (0.25, 0.167, 0.5) | 1.7383 | 1.7686 | 1.8254 | 4.3888 | 4.4803 | 5.1545 |
| (0.375, −0.167, 0) | 1.7450 | 1.7905 | 1.8251 | 4.4148 | 4.4901 | 5.4159 |
| (0.375, −0.167, −0.333) | 1.7539 | 1.7927 | 1.8251 | 4.4145 | 4.4899 | 5.4282 |
| (0.25, −0.167, 0.167) | 1.7417 | 1.7760 | 1.8087 | 4.3831 | 4.4897 | 5.1079 |
| (0.25, 0.333, −0.333) | 1.7368 | 1.7604 | 1.8245 | 4.3943 | 4.4721 | 5.2656 |
| (0.375, −0.167, −0.167) | 1.7527 | 1.7876 | 1.8244 | 4.4188 | 4.4873 | 5.4255 |
| (0.25, 0.333, 0.167) | 1.7470 | 1.7843 | 1.8235 | 4.3971 | 4.4901 | 4.9267 |
| (0.25, 0.167, 0.167) | 1.7533 | 1.7829 | 1.8234 | 4.3951 | 4.4870 | 4.8717 |
| (0.25, 0.167, −0.333) | 1.7357 | 1.7561 | 1.8234 | 4.3925 | 4.4792 | 5.2154 |
| (0.25, −0.333, 0.167) | 1.7364 | 1.7761 | 1.8096 | 4.3848 | 4.4917 | 5.2302 |
| (0.25, 0, 0.5) | 1.7363 | 1.7655 | 1.8162 | 4.3857 | 4.4857 | 5.2200 |
| (0.25, 0.333, −0.167) | 1.7355 | 1.7577 | 1.8223 | 4.3949 | 4.4779 | 5.1660 |
| (0.25, 0.333, 0) | 1.7399 | 1.7705 | 1.8218 | 4.3963 | 4.4881 | 5.0085 |
| (0.25, 0.167, 0) | 1.7501 | 1.7714 | 1.8213 | 4.3995 | 4.4886 | 4.9116 |
| (0.25, 0.167, −0.167) | 1.7411 | 1.7582 | 1.8213 | 4.3975 | 4.4831 | 5.0681 |
| (0.25, −0.333, 0.333) | 1.7387 | 1.7797 | 1.8104 | 4.3871 | 4.4891 | 5.2171 |
| (0.25, 0, 0.167) | 1.7502 | 1.7798 | 1.8153 | 4.3875 | 4.4871 | 4.9402 |
| (0.25, −0.167, 0.5) | 1.7399 | 1.7681 | 1.8085 | 4.3880 | 4.4843 | 5.2950 |
| (0.25, −0.333, 0) | 1.7417 | 1.7658 | 1.8074 | 4.3891 | 4.4818 | 5.2652 |
| (0.25, 0.5, 0.5) | 1.7449 | 1.7782 | 1.8183 | 4.3974 | 4.4714 | 5.1941 |
| (0.25, 0.5, 0.333) | 1.7443 | 1.7855 | 1.8178 | 4.3943 | 4.4838 | 5.0815 |
| (0.25, 0.5, 0) | 1.7361 | 1.7677 | 1.8146 | 4.3911 | 4.4848 | 5.1664 |
| (0.25, 0.5, 0.167) | 1.7386 | 1.7814 | 1.8161 | 4.3913 | 4.4919 | 5.0728 |
| (0.25, 0.5, −0.333) | 1.7408 | 1.7668 | 1.8168 | 4.3975 | 4.4671 | 5.3286 |
| (0.25, −0.167, 0) | 1.7505 | 1.7687 | 1.8063 | 4.3918 | 4.4813 | 5.0704 |
| (0.25, 0.5, −0.167) | 1.7385 | 1.7593 | 1.8148 | 4.3941 | 4.4727 | 5.2916 |
| (0.25, 0, −0.333) | 1.7405 | 1.7576 | 1.8141 | 4.3934 | 4.4820 | 5.2073 |
| (0.25, −0.333, 0.5) | 1.7434 | 1.7748 | 1.8097 | 4.3936 | 4.4772 | 5.2759 |
| (0.25, 0, 0) | 1.7548 | 1.7714 | 1.8133 | 4.3970 | 4.4846 | 4.9320 |
| (0.25, 0, −0.167) | 1.7477 | 1.7626 | 1.8126 | 4.3993 | 4.4824 | 5.0509 |
| (0.25, −0.167, −0.333) | 1.7435 | 1.7649 | 1.8065 | 4.3962 | 4.4769 | 5.2609 |
| (0.25, −0.333, −0.167) | 1.7445 | 1.7634 | 1.8068 | 4.3963 | 4.4712 | 5.3009 |
| (0.25, −0.333, −0.333) | 1.7432 | 1.7692 | 1.8081 | 4.3985 | 4.4691 | 5.3448 |
| (0.25, −0.167, −0.167) | 1.7478 | 1.7663 | 1.8054 | 4.3988 | 4.4757 | 5.1393 |

BoltzTraP2 returned 1.8624 eV for the valence band's top and 4.3458 eV for the conduction band's bottom. Their difference is a gap of 2.483 eV, against 2.398 eV in the run that relaxed the cell, which had rVV10 and other settings. A semilocal gap is too narrow, and a hybrid functional widens it by mixing in exact exchange. In separate runs in our DFT code, the dielectric-dependent hybrid of r²SCAN made this state's gap 2.910 eV wider than r²SCAN did, so for transport the two sides were moved that much further apart. That matters only for carriers that heat excites across it, and leaves the masses as they are.

A series can swing between its points, so 40 further k-points beside the edges were calculated and kept out of the fit:

| k | V1 calculated | V1 fitted | C1 calculated | C1 fitted |
| --- | --- | --- | --- | --- |
| (−0.004, 0.007, 0.012) | 1.8178 | 1.8178 | 4.3463 | 4.3462 |
| (0.02, −0.019, 0.009) | 1.8176 | 1.8176 | 4.3482 | 4.3480 |
| (0.012, 0.047, −0.032) | 1.8175 | 1.8176 | 4.3517 | 4.3513 |
| (0.051, −0.038, −0.059) | 1.8166 | 1.8167 | 4.3566 | 4.3569 |
| (−0.004, 0.341, 0.012) | 1.8109 | 1.8110 | 4.3503 | 4.3502 |
| (0.02, 0.315, 0.009) | 1.8123 | 1.8123 | 4.3512 | 4.3512 |
| (0.012, 0.381, −0.032) | 1.8105 | 1.8106 | 4.3495 | 4.3495 |
| (0.051, 0.295, −0.059) | 1.8136 | 1.8136 | 4.3535 | 4.3535 |
| (−0.004, 0.341, −0.322) | 1.8098 | 1.8099 | 4.3499 | 4.3499 |
| (0.02, 0.315, −0.325) | 1.8110 | 1.8111 | 4.3514 | 4.3514 |
| (0.012, 0.381, −0.365) | 1.8098 | 1.8098 | 4.3513 | 4.3513 |
| (0.051, 0.295, −0.392) | 1.8130 | 1.8130 | 4.3557 | 4.3557 |
| (−0.004, 0.341, −0.155) | 1.8104 | 1.8104 | 4.3489 | 4.3488 |
| (0.02, 0.315, −0.158) | 1.8116 | 1.8116 | 4.3503 | 4.3503 |
| (0.012, 0.381, −0.198) | 1.8098 | 1.8099 | 4.3496 | 4.3496 |
| (0.051, 0.295, −0.226) | 1.8127 | 1.8129 | 4.3540 | 4.3540 |
| (−0.004, −0.493, 0.012) | 1.8094 | 1.8094 | 4.3486 | 4.3486 |
| (0.02, 0.481, 0.009) | 1.8095 | 1.8096 | 4.3489 | 4.3490 |
| (0.012, −0.453, −0.032) | 1.8094 | 1.8094 | 4.3491 | 4.3491 |
| (0.051, 0.462, −0.059) | 1.8098 | 1.8100 | 4.3516 | 4.3516 |
| (0.496, 0.341, 0.345) | 1.8583 | 1.8584 | 4.4198 | 4.4198 |
| (−0.48, 0.315, 0.342) | 1.8553 | 1.8551 | 4.4196 | 4.4196 |
| (−0.488, 0.381, 0.301) | 1.8577 | 1.8575 | 4.4203 | 4.4203 |
| (−0.449, 0.295, 0.274) | 1.8483 | 1.8475 | 4.4205 | 4.4205 |
| (0.496, 0.341, −0.488) | 1.8589 | 1.8589 | 4.4157 | 4.4157 |
| (−0.48, 0.315, −0.491) | 1.8563 | 1.8561 | 4.4152 | 4.4152 |
| (−0.488, 0.381, 0.468) | 1.8597 | 1.8596 | 4.4176 | 4.4176 |
| (−0.449, 0.295, 0.441) | 1.8506 | 1.8498 | 4.4163 | 4.4163 |
| (0.496, −0.493, 0.178) | 1.8575 | 1.8575 | 4.4179 | 4.4179 |
| (−0.48, 0.481, 0.175) | 1.8566 | 1.8566 | 4.4181 | 4.4181 |
| (−0.488, −0.453, 0.135) | 1.8563 | 1.8564 | 4.4169 | 4.4169 |
| (−0.449, 0.462, 0.108) | 1.8521 | 1.8517 | 4.4170 | 4.4170 |
| (0.496, −0.493, 0.345) | 1.8606 | 1.8606 | 4.4182 | 4.4182 |
| (−0.48, 0.481, 0.342) | 1.8596 | 1.8595 | 4.4184 | 4.4184 |
| (−0.488, −0.453, 0.301) | 1.8590 | 1.8589 | 4.4169 | 4.4169 |
| (−0.449, 0.462, 0.274) | 1.8542 | 1.8537 | 4.4179 | 4.4178 |
| (0.496, −0.493, −0.488) | 1.8623 | 1.8623 | 4.4183 | 4.4183 |
| (−0.48, 0.481, −0.491) | 1.8617 | 1.8616 | 4.4182 | 4.4182 |
| (−0.488, −0.453, 0.468) | 1.8618 | 1.8618 | 4.4178 | 4.4177 |
| (−0.449, 0.462, 0.441) | 1.8572 | 1.8568 | 4.4178 | 4.4178 |

Over all the bands, weighted by how near each level is to its edge, the root mean square miss is 0.2 meV. The series doesn't overshoot the calculated edges.

### Valleys and band edges

A valley is a minimum of a band's distance from the gap. Minima with a barrier of under 15 meV between them count as one valley, which is placed at a point of symmetry if it holds one, and its depth is that of its lowest point. These lie within 0.3 eV of their edge. Copies are those that symmetry makes, less any that are joined in that way, and more copies or bands hold more carriers at the same energy.

| Carriers | k | Depth (eV) | Copies | Bands |
| --- | --- | --- | --- | --- |
| holes | (0.5, 0.5, 0.5) | 0.000 | 1 | 1 |
| holes | (0.5, 0.5, 0.5) | 0.051 | 1 | 1 |
| holes | (0.5, 0.5, 0.5) | 0.097 | 1 | 1 |
| electrons | (0, 0, 0) | 0.000 | 1 | 2 |
| electrons | (0, 0, 0) | 0.210 | 1 | 1 |

The highest valence band is 0.06 eV wide among the calculated points, and the lowest conduction band 0.08 eV.

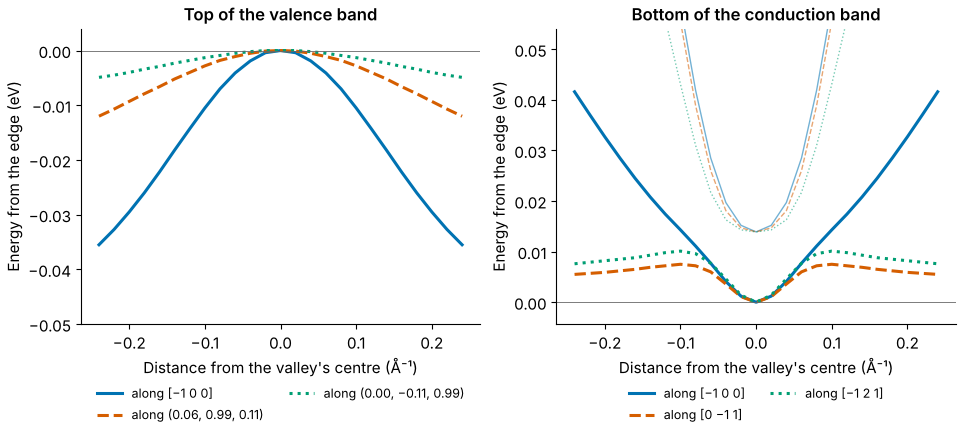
The interpolated bands of Na15TaVSbO15 (F2) near each edge, in r²SCAN, along the three principal axes of that side's conductivity. Thick lines are the band at the edge, and thin ones any of the next three that come into view. The two panels have their own scales.

The band at the holes' edge, in eV from that edge, through k = (0.5, 0.5, 0.5):

| Distance (Å⁻¹) | Along [−1 0 0] | Along (0.06, 0.99, 0.11) | Along (0.00, −0.11, 0.99) |
| --- | --- | --- | --- |
| −0.24 | −0.0355 | −0.0120 | −0.0049 |
| −0.22 | −0.0327 | −0.0107 | −0.0045 |
| −0.20 | −0.0295 | −0.0093 | −0.0040 |
| −0.18 | −0.0260 | −0.0079 | −0.0034 |
| −0.16 | −0.0222 | −0.0066 | −0.0029 |
| −0.14 | −0.0182 | −0.0052 | −0.0023 |
| −0.12 | −0.0143 | −0.0040 | −0.0018 |
| −0.10 | −0.0105 | −0.0028 | −0.0013 |
| −0.08 | −0.0070 | −0.0018 | −0.0009 |
| −0.06 | −0.0041 | −0.0011 | −0.0005 |
| −0.04 | −0.0019 | −0.0005 | −0.0002 |
| −0.02 | −0.0004 | −0.0001 | 0.0000 |
| 0.00 | 0.0000 | 0.0000 | 0.0000 |
| 0.02 | −0.0004 | −0.0001 | 0.0000 |
| 0.04 | −0.0019 | −0.0005 | −0.0002 |
| 0.06 | −0.0041 | −0.0011 | −0.0005 |
| 0.08 | −0.0070 | −0.0018 | −0.0009 |
| 0.10 | −0.0105 | −0.0028 | −0.0013 |
| 0.12 | −0.0143 | −0.0040 | −0.0018 |
| 0.14 | −0.0182 | −0.0052 | −0.0023 |
| 0.16 | −0.0222 | −0.0066 | −0.0029 |
| 0.18 | −0.0260 | −0.0079 | −0.0034 |
| 0.20 | −0.0295 | −0.0093 | −0.0040 |
| 0.22 | −0.0327 | −0.0107 | −0.0045 |
| 0.24 | −0.0355 | −0.0120 | −0.0049 |

Its rise is its mean move away from the gap at ±0.04 Å⁻¹, and a parabola has m/mₑ = 3.81 eV Å² × k² over that rise. These masses are the fitted series' at this one point, and the next section's average over all the warm carriers.

| Along | Rise (meV) | Mass (mₑ) |
| --- | --- | --- |
| [−1 0 0] | 1.90 | 3.2 |
| (0.06, 0.99, 0.11) | 0.50 | 12 |
| (0.00, −0.11, 0.99) | 0.20 | flat |

The band at the electrons' edge, in eV from that edge, through k = (0, 0, 0):

| Distance (Å⁻¹) | Along [−1 0 0] | Along [0 −1 1] | Along [−1 2 1] |
| --- | --- | --- | --- |
| −0.24 | 0.0416 | 0.0055 | 0.0076 |
| −0.22 | 0.0371 | 0.0057 | 0.0079 |
| −0.20 | 0.0327 | 0.0059 | 0.0082 |
| −0.18 | 0.0285 | 0.0062 | 0.0085 |
| −0.16 | 0.0245 | 0.0065 | 0.0088 |
| −0.14 | 0.0208 | 0.0069 | 0.0093 |
| −0.12 | 0.0174 | 0.0072 | 0.0098 |
| −0.10 | 0.0143 | 0.0075 | 0.0101 |
| −0.08 | 0.0111 | 0.0072 | 0.0096 |
| −0.06 | 0.0077 | 0.0060 | 0.0077 |
| −0.04 | 0.0041 | 0.0036 | 0.0046 |
| −0.02 | 0.0012 | 0.0011 | 0.0014 |
| 0.00 | 0.0000 | 0.0000 | 0.0000 |
| 0.02 | 0.0012 | 0.0011 | 0.0014 |
| 0.04 | 0.0041 | 0.0036 | 0.0046 |
| 0.06 | 0.0077 | 0.0060 | 0.0077 |
| 0.08 | 0.0111 | 0.0072 | 0.0096 |
| 0.10 | 0.0143 | 0.0075 | 0.0101 |
| 0.12 | 0.0174 | 0.0072 | 0.0098 |
| 0.14 | 0.0208 | 0.0069 | 0.0093 |
| 0.16 | 0.0245 | 0.0065 | 0.0088 |
| 0.18 | 0.0285 | 0.0062 | 0.0085 |
| 0.20 | 0.0327 | 0.0059 | 0.0082 |
| 0.22 | 0.0371 | 0.0057 | 0.0079 |
| 0.24 | 0.0416 | 0.0055 | 0.0076 |

Its rises and masses are found in the same way.

| Along | Rise (meV) | Mass (mₑ) |
| --- | --- | --- |
| [−1 0 0] | 4.10 | 1.5 |
| [0 −1 1] | 3.60 | 1.7 |
| [−1 2 1] | 4.60 | 1.3 |

### Effective masses

The mass that counts for conduction averages over every valley and band that the carriers occupy. With one time τ between collisions, σ = ne²τ/m, so the calculated σ/τ and n give the tensor 1/m without any knowledge of τ.

For holes at 300 K, BoltzTraP2 returned these densities and conductivities, with σ/τ in 10¹⁶ S/(m s):

| Fermi level into the band (eV) | Holes per cm³ | xx | xy | xz | yy | yz | zz |
| --- | --- | --- | --- | --- | --- | --- | --- |
| −0.300 | 1.37×10¹⁶ | 0.0027 | −0.0001 | 0.0000 | 0.0004 | 0.0000 | 0.0001 |
| −0.280 | 2.96×10¹⁶ | 0.0058 | −0.0003 | −0.0001 | 0.0010 | 0.0001 | 0.0003 |
| −0.260 | 6.42×10¹⁶ | 0.0127 | −0.0006 | −0.0001 | 0.0021 | 0.0002 | 0.0006 |
| −0.240 | 1.39×10¹⁷ | 0.0275 | −0.0014 | −0.0003 | 0.0045 | 0.0004 | 0.0014 |
| −0.220 | 3.02×10¹⁷ | 0.0596 | −0.0030 | −0.0006 | 0.0097 | 0.0008 | 0.0030 |
| −0.200 | 6.54×10¹⁷ | 0.1291 | −0.0065 | −0.0013 | 0.0210 | 0.0017 | 0.0064 |
| −0.180 | 1.42×10¹⁸ | 0.2798 | −0.0141 | −0.0027 | 0.0456 | 0.0037 | 0.0139 |
| −0.160 | 3.07×10¹⁸ | 0.6059 | −0.0305 | −0.0059 | 0.0987 | 0.0080 | 0.0301 |
| −0.140 | 6.65×10¹⁸ | 1.3112 | −0.0659 | −0.0128 | 0.2136 | 0.0173 | 0.0652 |
| −0.120 | 1.44×10¹⁹ | 2.8316 | −0.1421 | −0.0276 | 0.4614 | 0.0375 | 0.1410 |
| −0.100 | 3.11×10¹⁹ | 6.0887 | −0.3050 | −0.0596 | 0.9921 | 0.0810 | 0.3046 |
| −0.080 | 6.68×10¹⁹ | 12.9730 | −0.6468 | −0.1278 | 2.1137 | 0.1742 | 0.6554 |

Between those rows, the 1.0×10¹⁷ holes per cm³ of a net doping of 10¹⁷ have this σ/τ, in the same unit:

```
    0.019750    -0.000993    -0.000192
   -0.000993     0.003218     0.000261
   -0.000192     0.000261     0.000980
```

Dividing by ne²/mₑ = 0.2818, also in that unit, gives 1/m in 1/mₑ:

```
    0.07009    -0.00352    -0.00068
   -0.00352     0.01142     0.00093
   -0.00068     0.00093     0.00348
```

Its principal masses are 14 along [1 0 0], over 30 along (0.06, 0.99, 0.11) and over 30 along (0.00, −0.11, 0.99). The conductivity mass of grains side by side is their harmonic mean, 35.3 mₑ, which says only that the band is flat and its carriers are localised. The Fermi level lies 0.249 eV from the edge, inside the gap, where one parabolic band of free electrons would hold 1.68×10¹⁵ per cm³. The density-of-states mass is therefore (1.00×10¹⁷/1.68×10¹⁵)^(2/3) = 15.3 mₑ.

With four different tenths of the k-points left out of the fit, though never the two at the edges, the conductivity mass is 35.41, 35.40, 35.43 and 35.42. Its largest change, 0.13 mₑ, is taken as the error from the sampling.

For electrons at 300 K, BoltzTraP2 returned these densities and conductivities, with σ/τ in 10¹⁶ S/(m s):

| Fermi level into the band (eV) | Electrons per cm³ | xx | xy | xz | yy | yz | zz |
| --- | --- | --- | --- | --- | --- | --- | --- |
| −0.300 | 1.22×10¹⁶ | 0.0036 | 0.0000 | −0.0001 | 0.0003 | −0.0001 | 0.0005 |
| −0.280 | 2.65×10¹⁶ | 0.0077 | −0.0001 | −0.0001 | 0.0007 | −0.0002 | 0.0010 |
| −0.260 | 5.74×10¹⁶ | 0.0168 | −0.0001 | −0.0003 | 0.0016 | −0.0004 | 0.0022 |
| −0.240 | 1.24×10¹⁷ | 0.0363 | −0.0002 | −0.0006 | 0.0034 | −0.0008 | 0.0048 |
| −0.220 | 2.70×10¹⁷ | 0.0787 | −0.0005 | −0.0012 | 0.0074 | −0.0017 | 0.0105 |
| −0.200 | 5.85×10¹⁷ | 0.1706 | −0.0011 | −0.0027 | 0.0162 | −0.0036 | 0.0227 |
| −0.180 | 1.27×10¹⁸ | 0.3697 | −0.0024 | −0.0057 | 0.0350 | −0.0079 | 0.0492 |
| −0.160 | 2.75×10¹⁸ | 0.8007 | −0.0052 | −0.0125 | 0.0758 | −0.0171 | 0.1067 |
| −0.140 | 5.94×10¹⁸ | 1.7327 | −0.0112 | −0.0270 | 0.1642 | −0.0370 | 0.2310 |
| −0.120 | 1.29×10¹⁹ | 3.7419 | −0.0242 | −0.0584 | 0.3552 | −0.0801 | 0.4997 |
| −0.100 | 2.77×10¹⁹ | 8.0462 | −0.0516 | −0.1263 | 0.7658 | −0.1733 | 1.0785 |
| −0.080 | 5.94×10¹⁹ | 17.1441 | −0.1084 | −0.2723 | 1.6416 | −0.3746 | 2.3160 |

Between those rows, the 1.0×10¹⁷ electrons per cm³ of a net doping of 10¹⁷ have this σ/τ, in the same unit:

```
    0.029174    -0.000189    -0.000453
   -0.000189     0.002760    -0.000622
   -0.000453    -0.000622     0.003882
```

Dividing by ne²/mₑ = 0.2818, also in that unit, gives 1/m in 1/mₑ:

```
    0.10353    -0.00067    -0.00161
   -0.00067     0.00979    -0.00221
   -0.00161    -0.00221     0.01377
```

Its principal masses are 9.7 along [1 0 0], over 30 along [0 −1 1] and over 30 along [−1 2 1]. The conductivity mass of grains side by side is their harmonic mean, 23.6 mₑ. The Fermi level lies 0.246 eV from the edge, inside the gap, where one parabolic band of free electrons would hold 1.87×10¹⁵ per cm³. The density-of-states mass is therefore (1.00×10¹⁷/1.87×10¹⁵)^(2/3) = 14.2 mₑ.

With four different tenths of the k-points left out of the fit, though never the two at the edges, the conductivity mass is 23.62, 23.61, 23.63 and 23.69. Its largest change, 0.086 mₑ, is taken as the error from the sampling. BoltzTraP2's four fits and sums, for both carriers, took 27 s on 4 CPUs (Intel Xeon).

Hotter carriers reach further from the edge, where a band is no longer a parabola and other valleys begin:

| Carriers | T (K) | Lightest | Middle | Heaviest | Conductivity mass | Density-of-states mass |
| --- | --- | --- | --- | --- | --- | --- |
| holes | 300 | 14.2 | over 30 | over 30 | over 30 | 15.3 |
| holes | 600 | 27.2 | over 30 | over 30 | over 30 | 13.6 |
| holes | 900 | over 30 | over 30 | over 30 | over 30 | 11.8 |
| electrons | 300 | 9.66 | over 30 | over 30 | 23.6 | 14.2 |
| electrons | 600 | 17.6 | over 30 | over 30 | over 30 | 10.9 |
| electrons | 900 | 24.7 | over 30 | over 30 | over 30 | 9.07 |

### The undoped crystal

A band holds carriers as N = 2(m kT/2πħ²)^(3/2) levels at its edge would, with m the density-of-states mass above. Heat then excites nᵢ = √(N_c N_v) exp(−E_g/2kT) of each kind. The gap is 2.483 + 2.910 = 5.393 eV, with the correction from the dielectric-dependent hybrid of r²SCAN, and is kept at its value for atoms at rest. Hybrids differ in how much exact exchange they mix in, and so in the gap. In the calculation of this polymorph's optics, HSE06 widens it by 3.552 − 2.399 = 1.153 eV. That would multiply nᵢ at 300 K by exp((2.910 − 1.153) eV/2kT), which is about 5.7×10¹⁴, and shows how uncertain nᵢ is.

| T (K) | N_c (per cm³) | N_v (per cm³) | E_g/2kT | nᵢ (per cm³) | Fermi level above the valence top (eV) |
| --- | --- | --- | --- | --- | --- |
| 300 | 1.34×10²¹ | 1.50×10²¹ | 104.31 | 7.05×10⁻²⁵ | 2.698 |
| 600 | 2.56×10²¹ | 3.58×10²¹ | 52.16 | 0.0675 | 2.705 |
| 900 | 3.56×10²¹ | 5.26×10²¹ | 34.77 | 3.43×10⁶ | 2.712 |

### Limits

A mass's error bar is its largest change when a tenth of the k-points is left out of the fit. That covers the sampling alone, and not the functional or the model. No Boltzmann mobility is given for holes. The holes' conductivity mass is over 3 electron masses, so they would go only about an atomic spacing between collisions, and band transport doesn't describe them. No Boltzmann mobility is given for electrons. The electrons' conductivity mass is over 3 electron masses, so they would go only about an atomic spacing between collisions, and band transport doesn't describe them. Whether the crystal can be doped is a question for its defects.
